# Simulated properties of ErAs3O9, polymorph S3

The nominal charges in ErAs3O9 are Er +3, As +5 and O -2. A structure search gave the polymorphs and their orderings their names. “The learned potential” is the interatomic potential of that search. Our DFT code, like VASP, is a plane-wave DFT code. r²SCAN+EpsX is a hybrid whose share of exact exchange is set by the crystal's calculated ε∞. These logs supplement a report on the compound, whose other calculations supply the inputs that aren't derived here.

S3, an ordered state, as relaxed in r²SCAN+rVV10 with no U, in fractional coordinates:
R-3m; a 8.355, b 8.355, c 29.290, α 90.0, β 90.0, γ 120.0
Er 6c 0.667 0.333 0.084
Er 6c 0.667 0.333 0.250
As 18f 0.668 0.000 0.000
As 18g 0.333 0.339 0.167
O 18h 0.123 0.245 0.298
O 18h 0.206 0.411 0.034
O 18h 0.790 0.580 0.296
O 18h 0.545 0.455 0.202
O 18h 0.461 0.539 0.132
O 18h 0.876 0.752 0.201
Er has 6 O at 2.24–2.29 Å; As has 6 O at 1.79–1.87 Å.
By those neighbours, no two Er share an anion; the As polyhedra share edges with one another and form sheets. All the bonds between cations and anions together form a three-dimensional network.

A calculation below may use another cell or other axes, or relax the structure again.

## Magnetism of ErAs3O9, polymorph S3

These runs look for the magnetic ground state. They fix a Hubbard U, try several fillings of the open shells, and go on to compare spin orders where there are any to compare.

Starting structure, polymorph S3, as r²SCAN+rVV10 relaxed it
atoms  volume (Å³ an atom)
52     11.350

Our DFT code, linear response in r²SCAN+U, polymorph S3, in a first state, with U in = Er 4.0 eV, cell repeated 1×1×1
Crystal: 52 atoms, lattice volume = 590.208 Å³
Er (atom 48 and its equivalents): n₀ = 10.9950, χ₀ = -0.0125 eV⁻¹, χ = -0.0124 eV⁻¹, U = 0.805 eV
Er (atom 50 and its equivalents): n₀ = 10.9977, χ₀ = -0.0125 eV⁻¹, χ = -0.0124 eV⁻¹, U = 0.714 eV

Mean energy of the shell's filled levels (eV), polymorph S3, and the U at which r²SCAN+U meets HSE06: U in + (HSE06 − at U in) / (at U in + 1 − at U in)
element  measured from                      HSE06   at U in  at U in + 1  U (eV)
Er       the mean of the filled O p levels  -0.882  -1.233   -1.785       3.36

Our DFT code, linear response in r²SCAN+U, polymorph S3, in the lowest state of the search below, with U in = Er 3.36 eV, cell repeated 1×1×1
Crystal: 52 atoms, lattice volume = 590.208 Å³
Er (atom 48 and its equivalents): n₀ = 10.9977, χ₀ = -0.0141 eV⁻¹, χ = -0.0140 eV⁻¹, U = 0.602 eV
Er (atom 50 and its equivalents): n₀ = 11.0003, χ₀ = -0.0140 eV⁻¹, χ = -0.0139 eV⁻¹, U = 0.552 eV

Mean energy of the shell's filled levels (eV), polymorph S3, and the U at which r²SCAN+U meets HSE06: U in + (HSE06 − at U in) / (at U in + 1 − at U in)
element  measured from                      HSE06   at U in  at U in + 1  U (eV)
Er       the mean of the filled O p levels  -0.882  -0.874   -1.433       3.37

U by element, polymorph S3. The U used comes from the state before the last search, as the mean over that element's sites, and the last column is how far it moves when recalculated in that search's lowest state
element  U used (eV)  from              change (eV)
Er       3.36         matched to HSE06  0.01

Occupation-matrix control in r²SCAN+U, polymorph S3, Er with 11 electrons: 63 of 63 starts converged, and the lowest 45 end within 1 meV an ion of each other.

above lowest (eV an ion)  gap (eV)  moments (μB)
0.0000                    4.15      Er |m| 2.97 to 2.97

Our DFT code, U-ramping in r²SCAN+U, polymorph S3 (some columns)
ramp step   1: up U = 0.0000 eV  F+E_penalty+E_count = -127242.89531944 eV  (n_scf = 32, accepted)
ramp step   2: up U = 0.2500 eV  F+E_penalty+E_count = -127242.84476686 eV  (n_scf = 11, accepted)
ramp step   3: up U = 0.5000 eV  F+E_penalty+E_count = -127242.79550437 eV  (n_scf = 11, accepted)
ramp step   4: up U = 1.0000 eV  F+E_penalty+E_count = -127242.70061257 eV  (n_scf = 12, accepted)
ramp step   5: up U = 1.5000 eV  F+E_penalty+E_count = -127242.61019981 eV  (n_scf = 12, accepted)
ramp step   6: up U = 2.2500 eV  F+E_penalty+E_count = -127242.48211682 eV  (n_scf = 14, accepted)
ramp step   7: up U = 3.0000 eV  F+E_penalty+E_count = -127242.36204475 eV  (n_scf = 12, accepted)
ramp step   8: up U = 3.3600 eV  F+E_penalty+E_count = -127242.30695632 eV  (n_scf = 10, accepted)

The routes to the ground state at that U, polymorph S3. Each is named for its start, which the run is free to leave. The fillings tried have the nominal charge's count of electrons, or one within an electron of it. Where none of them beat the state that the search began with, an element's lowest filling is that state's
route                          E (eV)         gap (eV)  moments (μB)
lowest of all                  -127242.30696  4.148     Er +2.97,+2.97,+2.97,+2.97
each element's lowest filling  -127242.30696  4.148     Er +2.97,+2.97,+2.97,+2.97
Our code's search              -127242.30696  4.149     Er +2.97,+2.97,+2.97,+2.97
U-ramping                      -127242.30696  4.148     Er +2.97,+2.97,+2.97,+2.97

Unlike fillings after relaxation of the cell and atoms in r²SCAN+U+D4, polymorph S3. The spin orders are calculated on filling 1
state      atoms  volume (Å³ an atom)  space group  E (eV)         gap (eV)  moments (μB)
filling 1  52     11.443               R-3m         -127247.23224  4.008     Er +2.97,+2.97,+2.97,+2.97
filling 2  52     11.443               R-3m         -127247.23224  4.008     Er +2.97,+2.97,+2.97,+2.97

The primitive cell to which the supercells and wavevectors below refer, and its spins, polymorph S3
a =  -8.3501   0.0001   0.0000  (Å; length 8.350)
b =   4.1752  -7.2317   0.0001  (Å; length 8.350)
c =   4.1750   2.4103   9.8537  (Å; length 10.970)
element  fractional position   moment (μB)
Er       0.5000 0.7499 0.2508  +2.97
Er       0.4988 0.2493 0.7490  +2.97
Er       0.8323 0.9160 0.7491  +2.97
Er       0.1666 0.0832 0.2506  +2.97

Collinear spin orders in r²SCAN+U, polymorph S3, with the occupation matrices held (which in tests changed such energies by up to about a third): the lowest 14 of 14, each against parallel spins in its own supercell (rows of the matrix on the primitive cell)
supercell    spins     above parallel (meV a primitive cell)  gap (eV)
100/010/002  udduduud  -0.008                                 4.01
100/010/001  uddu      -0.007                                 4.01
100/010/001  uduu      -0.006                                 4.01
100/010/002  udududdu  -0.005                                 4.01
100/010/002  ududduud  0.001                                  4.01
100/010/002  uuuudddd  0.001                                  4.00
100/010/001  udud      0.002                                  4.01
100/010/002  uudduddd  0.004                                  4.00
100/010/002  ududdudu  0.004                                  4.01
100/010/002  uudduduu  0.005                                  4.00
100/010/002  uuududud  0.006                                  4.00
100/010/001  uuud      0.010                                  4.00
100/010/002  uudddduu  0.012                                  4.00
100/010/001  uudd      0.014                                  4.00

The order that is called the lowest from here on, polymorph S3
uuuu in 100/010/001
It lies 0.008 meV a primitive cell above udduduud in 100/010/002, and is taken because a near-tie goes to the earlier supercell in a fixed list, and to parallel spins.

Heisenberg fit, E = −Σ J s·s′ over pairs of unit spins within 7.71 Å, polymorph S3: 14 orders, rms energy 0.007 meV, rms miss of an order that is left out 0.005 meV
pair   distance (Å)  pairs a cell  J (meV)  error (meV)
Er–Er  4.82–4.82     6             0.001    0.000
Er–Er  4.91–4.91     2             -0.000   0.001
Er–Er  4.94–4.94     1             0.001    0.001
Er–Er  6.88–6.88     6             -0.000   0.000
Er–Er  6.90–6.91     9             -0.000   0.000

Our DFT code, HSE06, polymorph S3, the lowest order, run in supercell 100/010/001
Crystal: 52 atoms, lattice volume = 595.021 Å³
Magnetization: 12.0000 μB (248.0000 up, 236.0000 down)
Absolute magnetization: 12.0629 μB (∫|ρ↑−ρ↓|, with the PAW one-centre terms)
E sigma→0 (E₀):  -127053.955222 eV

Our DFT code, HSE06, polymorph S3, a rival (uddu in 100/010/001), run in supercell 100/010/001
Crystal: 52 atoms, lattice volume = 595.021 Å³
Magnetization: 0.0000 μB (242.0000 up, 242.0000 down)
Absolute magnetization: 12.0645 μB (∫|ρ↑−ρ↓|, with the PAW one-centre terms)
E sigma→0 (E₀):  -127053.955217 eV

That rival above the lowest order, polymorph S3. It is the closest among the orders that fit one supercell with the lowest, kept their moments before the hybrid and differ from it in the fitted pairs' alignments. The hybrid's difference is rounded to a hundredth of a meV
functional  meV a primitive cell
r²SCAN+U    -0.007
HSE06       0.000
other orders that lie below that rival in r²SCAN+U and weren't run in HSE06: 1, the nearest within 0.008 meV of the lowest

No Monte Carlo for polymorph S3, as the fit doesn't determine the couplings: the orders' rms energy is under a tenth of a meV
range of the orders' energies, a spin, over k_B (K): 0.0611

The lowest order after its own relaxation in r²SCAN+U+D4, polymorph S3
state         atoms  volume (Å³ an atom)  space group  E (eV)         gap (eV)  moments (μB)
lowest order  52     11.443               R-3m         -127247.23225  4.008     Er +2.97,+2.97,+2.97,+2.97



Our DFT code, the run with spin–orbit coupling, polymorph S3. Fully relativistic potentials give this energy a zero of its own.
r²SCAN+U gives a shell that isn't half full too little orbital moment, in an f shell by several times, so its orbital and total moments here are unreliable
Magnetization: |M| = 11.8047 μB,  M = (+11.8047, +0.0000, +0.0000) μB
E sigma→0 (E₀):  -127117.306384 eV
--- Hubbard shell moments (per corrected site; Tr N in electrons; μ in μ_B) ---
  shell 0 (Er): Tr N=10.9976  μ_S=(+2.9002, +0.0000, -0.0000)  μ_L=(+0.9649, +0.0000, +0.0000)  μ=(+3.8651, +0.0000, +0.0000)
  shell 1 (Er): Tr N=10.9976  μ_S=(+2.9002, +0.0000, +0.0000)  μ_L=(+0.9649, -0.0000, -0.0000)  μ=(+3.8651, -0.0000, -0.0000)
  shell 2 (Er): Tr N=11.0001  μ_S=(+2.8993, +0.0000, -0.0000)  μ_L=(+0.9637, -0.0000, +0.0000)  μ=(+3.8630, -0.0000, +0.0000)
  shell 3 (Er): Tr N=11.0001  μ_S=(+2.8993, +0.0000, -0.0000)  μ_L=(+0.9636, -0.0000, +0.0000)  μ=(+3.8629, +0.0000, +0.0000)

Our DFT code, high-frequency dielectric tensor by linear response in HSE06, polymorph S3, and the hybrid's share of exact exchange
  3.584   -0.000    0.000
 -0.000    3.584    0.000
  0.000    0.000    3.096
3 / trace = 3 / 10.264 = 0.292
Our DFT code warned that the k-mesh looks too coarse for this response.

On the structure relaxed in r2SCAN+EpsX+D4, polymorph S3 (52 atoms, R-3m, 11.133 Å³ an atom). The gaps are between the points of a coarse k-mesh, and so are upper limits
method and order              E (eV)         gap (eV)  net moment (μB)  moments (μB)
r2SCAN+EpsX+D4, lowest order  -127202.25276  7.515     12.0             Er +2.98,+2.98,+2.98,+2.98
HSE06+D4, lowest order        -127064.57014  5.681     12.0             Er +2.97,+2.97,+2.97,+2.97

The lowest order's own cell after that relaxation, and its moments over 0.3 μB, polymorph S3
a =  -8.2574   0.0000  -0.0000  (Å; length 8.257)
b =   4.1287  -7.1511  -0.0000  (Å; length 8.257)
c =   4.1287   2.3837   9.8039  (Å; length 10.902)
element  fractional position   moment (μB)
Er       0.5001 0.7500 0.2508  +2.98
Er       0.4988 0.2493 0.7489  +2.98
Er       0.8324 0.9161 0.7493  +2.98
Er       0.1664 0.0831 0.2504  +2.98

### Limits

An order is the lowest only among the collinear ones that were tried, and on the one state of the open shells that they started from. Any temperature is for classical spins with fitted couplings. For an open f shell that isn't half filled, those leave out the shell's large anisotropy, and the temperature is no prediction.

## Charges and bonding of ErAs3O9 in polymorph S3

It is one ordered structure, in space group R-3m.

Bader's analysis divides space at the surfaces across which the electron density has no gradient, so that each nucleus has a basin. The basins were found in the density of all electrons, rebuilt from the projector-augmented waves, with the weights of Yu and Trinkle in critic2. The smooth valence density was then added up in them, since a grid can't resolve the cusps at the nuclei.

The cell has 52 atoms, and these vectors in Å, which fix the axes x, y and z and all fractional coordinates: a₁ = (-4.1775, 7.2356, 0.0000); a₂ = (4.1775, 7.2356, 0.0000); a₃ = (-4.1775, -2.4119, -9.7632). The 4f electrons of Er are kept in the core, so their levels, moments and transitions are left out. The density is that of r²SCAN+rVV10 in VASP at 600 eV, on a 3×3×2 mesh of k-points, and is tabulated on a grid of 120×120×160 points.

```
       N       E                     dE             d eps       ncg     rms          rms(c)
DAV:   1    -0.612265205879E+03   -0.61227E+03   -0.11287E+01  7024   0.191E+01    0.383E+00
DAV:   2    -0.612333521072E+03   -0.68315E-01   -0.11621E+00  7400   0.478E+00    0.223E+00
DAV:   3    -0.612322942664E+03    0.10578E-01   -0.21975E-01  7864   0.285E+00    0.819E-01
DAV:   4    -0.612322506164E+03    0.43650E-03   -0.37731E-02  7064   0.129E+00    0.479E-01
DAV:   5    -0.612319906151E+03    0.26000E-02   -0.12000E-02  7776   0.633E-01    0.714E-02
DAV:   6    -0.612320223843E+03   -0.31769E-03   -0.34094E-03  7288   0.285E-01    0.444E-02
DAV:   7    -0.612320298261E+03   -0.74418E-04   -0.47268E-04  6176   0.119E-01    0.245E-02
DAV:   8    -0.612320304573E+03   -0.63121E-05   -0.10684E-04  4736   0.674E-02
   1 F= -.61232030E+03 E0= -.61232030E+03  d E =-.216549E-35
```

This is critic2's table, with the atoms in order of atomic number. Volumes are in bohr³, each of 0.14818 Å³. The last column has the valence electrons in each basin, and the columns cp, ncp and mult, which label the sites, aren't used. Nor are Pop and Lap, the sums of the whole density and its Laplacian, which the cusps spoil.

```
* Integrated atomic properties
# Integrable properties 1 to 4
# Id   cp   ncp   Name  Z   mult     Volume            Pop             Lap          electrons
  1    1    1      O    8   --   8.41044769E+01  9.21376991E+00 -1.04649743E+01  7.22524703E+00
  2    2    1      O    8   --   8.40935469E+01  9.21361441E+00 -2.73023232E+01  7.22508248E+00
  3    3    1      O    8   --   8.37279407E+01  9.21148055E+00 -1.92718183E+01  7.22189356E+00
  4    4    2      O    8   --   9.64848634E+01  9.10961862E+00  4.07321733E+00  7.13449883E+00
  5    5    2      O    8   --   9.64710570E+01  9.10949941E+00 -1.36570551E+00  7.13438276E+00
  6    6    2      O    8   --   9.63696701E+01  9.10709677E+00  2.11537184E+00  7.13204381E+00
  7    7    1      O    8   --   8.41044454E+01  9.21373858E+00 -1.06361933E+01  7.22525856E+00
  8    8    1      O    8   --   8.40935720E+01  9.21356208E+00 -2.74235549E+01  7.22509274E+00
  9    9    1      O    8   --   8.37279657E+01  9.21143808E+00 -1.94858716E+01  7.22190372E+00
  10   10   3      O    8   --   8.23151688E+01  9.26500189E+00  1.84231283E+01  7.25245648E+00
  11   11   3      O    8   --   8.23067439E+01  9.26486255E+00  1.52193373E+01  7.25233055E+00
  12   12   3      O    8   --   8.20174089E+01  9.23268960E+00  2.85564589E+00  7.24968546E+00
  13   13   4      O    8   --   8.33985553E+01  9.23366495E+00  1.16821288E+01  7.23061242E+00
  14   14   4      O    8   --   8.30422300E+01  9.22003574E+00 -9.72000630E+00  7.22760198E+00
  15   15   4      O    8   --   8.34076363E+01  9.23380001E+00 -2.24920973E+01  7.23076261E+00
  16   16   5      O    8   --   9.77742060E+01  9.19133831E+00  1.01425990E+01  7.14322339E+00
  17   17   5      O    8   --   9.76358037E+01  9.20562144E+00  4.67399280E+00  7.14061823E+00
  18   18   5      O    8   --   9.77889877E+01  9.19143695E+00  2.93980523E+00  7.14332922E+00
  19   19   4      O    8   --   8.34076813E+01  9.23376118E+00 -2.27167599E+01  7.23075217E+00
  20   20   4      O    8   --   8.33985406E+01  9.23359480E+00  1.18135715E+01  7.23060310E+00
  21   21   4      O    8   --   8.30422168E+01  9.22000175E+00 -9.87338006E+00  7.22759284E+00
  22   22   6      O    8   --   8.15735754E+01  9.23728428E+00  4.42758556E+00  7.23908286E+00
  23   23   6      O    8   --   8.15650048E+01  9.23714469E+00  7.76598970E+00  7.23895220E+00
  24   24   6      O    8   --   8.12933657E+01  9.22150347E+00  7.28388167E-01  7.23595256E+00
  25   25   5      O    8   --   9.77893283E+01  9.19127269E+00  2.92624750E+00  7.14335492E+00
  26   26   5      O    8   --   9.77744804E+01  9.19115559E+00  1.01206878E+01  7.14324471E+00
  27   27   5      O    8   --   9.76360752E+01  9.20538248E+00  4.65515618E+00  7.14063945E+00
  28   28   6      O    8   --   8.15736354E+01  9.23731657E+00  4.47940155E+00  7.23907342E+00
  29   29   6      O    8   --   8.15650080E+01  9.23719455E+00  7.88895108E+00  7.23894362E+00
  30   30   6      O    8   --   8.12933682E+01  9.22151048E+00  7.83222847E-01  7.23594400E+00
  31   31   3      O    8   --   8.23071742E+01  9.26480338E+00  1.54828131E+01  7.25236389E+00
  32   32   3      O    8   --   8.20178024E+01  9.23268360E+00  2.94535769E+00  7.24971682E+00
  33   33   3      O    8   --   8.23159306E+01  9.26494172E+00  1.84528702E+01  7.25251261E+00
  34   34   2      O    8   --   9.64707529E+01  9.10944645E+00 -1.32117788E+00  7.13435896E+00
  35   35   2      O    8   --   9.63693697E+01  9.10704319E+00  2.19876656E+00  7.13202003E+00
  36   36   2      O    8   --   9.64844330E+01  9.10955279E+00  4.09519621E+00  7.13446531E+00
  37   37   7      As   33  --   4.00429059E+01  4.20909320E+01  4.49834589E+00  1.21382179E+01
  38   38   7      As   33  --   4.00448088E+01  4.20831880E+01  3.02040202E+00  1.21382687E+01
  39   39   7      As   33  --   4.00317039E+01  4.20991174E+01 -6.31416582E+00  1.21386715E+01
  40   40   7      As   33  --   4.00320952E+01  4.20835331E+01 -6.29370692E+00  1.21386937E+01
  41   41   7      As   33  --   4.00429420E+01  4.20909385E+01  4.48964092E+00  1.21382197E+01
  42   42   7      As   33  --   4.00443912E+01  4.20987664E+01  3.00506322E+00  1.21382453E+01
  43   43   8      As   33  --   4.00670104E+01  3.00072181E+01  1.07697679E+00  1.21378541E+01
  44   44   8      As   33  --   4.00905325E+01  3.00084046E+01 -1.87850099E+00  1.21377817E+01
  45   45   8      As   33  --   4.00894907E+01  3.00092302E+01  1.43853209E+00  1.21377806E+01
  46   46   8      As   33  --   4.00905347E+01  3.00083988E+01 -1.88690836E+00  1.21377818E+01
  47   47   8      As   33  --   4.00894710E+01  3.00075708E+01  1.43946666E+00  1.21377790E+01
  48   48   8      As   33  --   4.00670283E+01  3.00088829E+01  1.09159665E+00  1.21378556E+01
  49   49   9      Er   68  --   8.91841838E+01  1.03651486E+02  1.47399714E+00  6.74477205E+00
  50   50   9      Er   68  --   8.91841712E+01  1.03197700E+02  1.46611238E+00  6.74477155E+00
  51   51   10     Er   68  --   8.65394695E+01  1.30831454E+02  2.23706193E+00  6.76886004E+00
  52   52   10     Er   68  --   8.65394666E+01  1.31634050E+02  2.32051674E+00  6.76885973E+00
------------------------------------------------------------------------------------------------
  Sum                            3.98292223E+03  1.23330873E+03 -2.08471018E-10  4.32000010E+02
```

critic2 took 6.2 s, reading the grids included, with 16 threads (AMD EPYC).

The basins hold 432.000 of the cell's 432 valence electrons, and fill 590.21 of its 590.21 Å³. An atom's charge is the valence count that the calculation gives it, less the electrons N in its basin. Its radius is that of a sphere of the basin's volume.

| Site | Atoms | Fractional position | Valence | N | Charge (e) | Volume (Å³) | Radius (Å) |
| --- | --- | --- | --- | --- | --- | --- | --- |
| Er1 | 2 | 0.750 0.499 0.749 | 9 | 6.745 | +2.255 | 13.22 | 1.47 |
| Er2 | 2 | 0.916 0.167 0.251 | 9 | 6.769 | +2.231 | 12.82 | 1.45 |
| As1 | 6 | 0.332 0.668 0.000 | 15 | 12.138 | +2.862 | 5.93 | 1.12 |
| As2 | 6 | 0.172 0.000 0.500 | 15 | 12.138 | +2.862 | 5.94 | 1.12 |
| O1 | 6 | 0.421 0.526 0.105 | 6 | 7.224 | -1.224 | 12.44 | 1.44 |
| O2 | 6 | 0.239 0.138 0.899 | 6 | 7.134 | -1.134 | 14.29 | 1.51 |
| O3 | 6 | 0.086 0.197 0.111 | 6 | 7.252 | -1.252 | 12.18 | 1.43 |
| O4 | 6 | 0.112 0.140 0.393 | 6 | 7.230 | -1.230 | 12.34 | 1.43 |
| O5 | 6 | 0.210 0.198 0.605 | 6 | 7.142 | -1.142 | 14.48 | 1.51 |
| O6 | 6 | 0.077 0.473 0.396 | 6 | 7.238 | -1.238 | 12.07 | 1.42 |

For an error bar the charges were found again in r²SCAN with lighter settings: 500 eV, a 2×2×1 mesh, a grid of 100×100×144 points and no rVV10.

```
* Integrated atomic properties
# Integrable properties 1 to 4
# Id   cp   ncp   Name  Z   mult     Volume            Pop             Lap          electrons
  1    1    1      O    8   --   8.41722269E+01  9.22621934E+00  2.21508842E+01  7.22716974E+00
  2    2    1      O    8   --   8.41620458E+01  9.22609135E+00 -2.27138676E+01  7.22703657E+00
  3    3    1      O    8   --   8.35964198E+01  9.32887151E+00 -1.01118483E-01  7.22219204E+00
  4    4    2      O    8   --   9.65203016E+01  9.10912795E+00 -3.25415176E-02  7.13532270E+00
  5    5    2      O    8   --   9.65338110E+01  9.10910709E+00  1.19889280E+01  7.13528620E+00
  6    6    2      O    8   --   9.64073745E+01  9.15960620E+00  1.41789881E+01  7.13127887E+00
  7    7    1      O    8   --   8.41721875E+01  9.22628308E+00  2.23350592E+01  7.22718169E+00
  8    8    1      O    8   --   8.41620602E+01  9.22614051E+00 -2.29081693E+01  7.22704710E+00
  9    9    1      O    8   --   8.35964514E+01  9.32906878E+00 -9.22956851E-02  7.22220264E+00
  10   10   3      O    8   --   8.23953034E+01  9.22929413E+00 -7.35111969E+00  7.25522272E+00
  11   11   3      O    8   --   8.23861626E+01  9.22916719E+00 -1.27837278E+01  7.25510280E+00
  12   12   3      O    8   --   8.19453900E+01  9.22667308E+00  6.13428833E-01  7.25096027E+00
  13   13   4      O    8   --   8.35090656E+01  9.21517895E+00 -9.36472584E+00  7.23320188E+00
  14   14   4      O    8   --   8.29507203E+01  9.19700211E+00  8.75427582E+00  7.22851414E+00
  15   15   4      O    8   --   8.35185554E+01  9.21527411E+00 -5.26422760E+00  7.23331898E+00
  16   16   5      O    8   --   9.78332605E+01  9.18144655E+00 -1.32846578E+01  7.14398015E+00
  17   17   5      O    8   --   9.76611371E+01  9.10229533E+00 -1.04087299E+01  7.14013397E+00
  18   18   5      O    8   --   9.78159934E+01  9.18150853E+00 -1.08473878E+00  7.14400944E+00
  19   19   4      O    8   --   8.35185895E+01  9.21523538E+00 -5.26450892E+00  7.23330776E+00
  20   20   4      O    8   --   8.35090419E+01  9.21509414E+00 -9.23754810E+00  7.23319193E+00
  21   21   4      O    8   --   8.29506994E+01  9.19703092E+00  8.83677763E+00  7.22850449E+00
  22   22   6      O    8   --   8.16318541E+01  9.30079167E+00  2.46132454E+01  7.24161832E+00
  23   23   6      O    8   --   8.16216956E+01  9.30069948E+00 -3.85695433E+01  7.24149738E+00
  24   24   6      O    8   --   8.12193536E+01  9.21846465E+00  2.29564735E+00  7.23728233E+00
  25   25   5      O    8   --   9.78163474E+01  9.18161962E+00 -1.08388580E+00  7.14403577E+00
  26   26   5      O    8   --   9.78335466E+01  9.18161908E+00 -1.32222250E+01  7.14400202E+00
  27   27   5      O    8   --   9.76614147E+01  9.10233725E+00 -1.03113594E+01  7.14015556E+00
  28   28   6      O    8   --   8.16319049E+01  9.30075691E+00  2.48175961E+01  7.24160818E+00
  29   29   6      O    8   --   8.16216899E+01  9.30060641E+00 -3.88872643E+01  7.24148814E+00
  30   30   6      O    8   --   8.12193484E+01  9.21844831E+00  2.31256978E+00  7.23727325E+00
  31   31   3      O    8   --   8.23861716E+01  9.22917298E+00 -1.27814637E+01  7.25511233E+00
  32   32   3      O    8   --   8.19453979E+01  9.22666966E+00  6.36070937E-01  7.25096964E+00
  33   33   3      O    8   --   8.23953908E+01  9.22929415E+00 -7.42301756E+00  7.25523668E+00
  34   34   2      O    8   --   9.65335480E+01  9.10906650E+00  1.18861918E+01  7.13526617E+00
  35   35   2      O    8   --   9.64077525E+01  9.15984515E+00  1.40676080E+01  7.13127812E+00
  36   36   2      O    8   --   9.65199715E+01  9.10911432E+00 -1.51589771E-02  7.13529806E+00
  37   37   7      As   33  --   3.99042151E+01  3.42453206E+01  1.03752819E+01  1.21346561E+01
  38   38   7      As   33  --   3.99037835E+01  3.42486797E+01  1.33929659E+01  1.21346409E+01
  39   39   7      As   33  --   3.98810915E+01  3.42426493E+01 -8.48322543E-01  1.21349680E+01
  40   40   7      As   33  --   3.98810887E+01  3.42493946E+01 -8.15968148E-01  1.21349680E+01
  41   41   7      As   33  --   3.99039007E+01  3.42453112E+01  1.04073694E+01  1.21346467E+01
  42   42   7      As   33  --   3.99041031E+01  3.42419437E+01  1.33673501E+01  1.21346505E+01
  43   43   8      As   33  --   3.99099991E+01  3.61814991E+01  2.13476256E+01  1.21337169E+01
  44   44   8      As   33  --   3.99440164E+01  3.61767962E+01  8.65101725E+00  1.21337910E+01
  45   45   8      As   33  --   3.99425907E+01  3.61723221E+01  9.23370394E+00  1.21337852E+01
  46   46   8      As   33  --   3.99440190E+01  3.61767934E+01  8.65045565E+00  1.21337910E+01
  47   47   8      As   33  --   3.99425709E+01  3.61812572E+01  9.25872940E+00  1.21337837E+01
  48   48   8      As   33  --   3.99100175E+01  3.61725669E+01  2.13420627E+01  1.21337184E+01
  49   49   9      Er   68  --   8.93729885E+01  1.30709399E+02 -2.47175295E+01  6.74346903E+00
  50   50   9      Er   68  --   8.93729400E+01  1.29982285E+02 -2.46118305E+01  6.74346814E+00
  51   51   10     Er   68  --   8.67214297E+01  6.12821199E+01 -1.16736611E+00  6.76782906E+00
  52   52   10     Er   68  --   8.67212874E+01  6.12842582E+01 -1.16692118E+00  6.76782494E+00
------------------------------------------------------------------------------------------------
  Sum                            3.98292223E+03  1.13730682E+03  2.52688981E-11  4.31999995E+02
```

critic2 took 2.2 s, reading the grids included, with 16 threads (AMD EPYC).

Then they were found with those settings in the hybrid HSE06.

```
       N       E                     dE             d eps       ncg     rms          rms(c)
DAV:   1    -0.432419904257E+03   -0.43242E+03   -0.15057E+01  2040   0.210E+01    0.709E+00
DAV:   2    -0.432613604635E+03   -0.19370E+00   -0.16721E+00  2220   0.616E+00    0.587E+00
DAV:   3    -0.432604516777E+03    0.90879E-02   -0.14321E-01  2240   0.146E+00    0.431E+00
DAV:   4    -0.432592839840E+03    0.11677E-01   -0.13825E-02  2120   0.474E-01    0.312E+00
DAV:   5    -0.432584861403E+03    0.79784E-02   -0.16436E-03  1220   0.251E-01    0.228E+00
DAV:   6    -0.432580297136E+03    0.45643E-02   -0.96951E-04  1040   0.240E-01    0.169E+00
DAV:   7    -0.432577918093E+03    0.23790E-02   -0.25157E-03  1380   0.267E-01    0.120E+00
DAV:   8    -0.432576620247E+03    0.12978E-02   -0.65048E-04   900   0.229E-01    0.897E-01
DAV:   9    -0.432575982652E+03    0.63760E-03   -0.13974E-03  1060   0.215E-01    0.638E-01
DAV:  10    -0.432575617002E+03    0.36565E-03   -0.42094E-04   840   0.188E-01    0.471E-01
DAV:  11    -0.432575428245E+03    0.18876E-03   -0.43796E-04   840   0.175E-01    0.340E-01
DAV:  12    -0.432575335208E+03    0.93037E-04   -0.35788E-04   860   0.173E-01    0.248E-01
DAV:  13    -0.432575296519E+03    0.38689E-04   -0.32668E-04   840   0.162E-01    0.176E-01
DAV:  14    -0.432575285810E+03    0.10709E-04   -0.27918E-04   900   0.149E-01
   1 F= -.43257529E+03 E0= -.43257529E+03  d E =-.150703E-12
```

```
* Integrated atomic properties
# Integrable properties 1 to 4
# Id   cp   ncp   Name  Z   mult     Volume            Pop             Lap          electrons
  1    1    1      O    8   --   8.43392508E+01  9.24418724E+00  1.99215219E+01  7.24529102E+00
  2    2    1      O    8   --   8.43367487E+01  9.24419096E+00 -2.25391559E+01  7.24528835E+00
  3    3    1      O    8   --   8.37776805E+01  9.34694523E+00  6.83443991E-01  7.24047995E+00
  4    4    2      O    8   --   9.68238446E+01  9.12879355E+00 -1.99795497E+00  7.15529078E+00
  5    5    2      O    8   --   9.68183796E+01  9.12875918E+00  1.22335988E+01  7.15524205E+00
  6    6    2      O    8   --   9.67355884E+01  9.17939150E+00  1.50087168E+01  7.15139928E+00
  7    7    1      O    8   --   8.43391068E+01  9.24423853E+00  2.01008093E+01  7.24528776E+00
  8    8    1      O    8   --   8.43366354E+01  9.24422846E+00 -2.27501299E+01  7.24528486E+00
  9    9    1      O    8   --   8.37775918E+01  9.34713104E+00  7.01070197E-01  7.24047643E+00
  10   10   3      O    8   --   8.26474075E+01  9.24886275E+00 -1.01465817E+01  7.27488695E+00
  11   11   3      O    8   --   8.26410615E+01  9.24877554E+00 -1.28709141E+01  7.27480611E+00
  12   12   3      O    8   --   8.21891143E+01  9.24616275E+00  3.42886792E-01  7.27054565E+00
  13   13   4      O    8   --   8.36965427E+01  9.23375611E+00 -4.34367086E+00  7.25184327E+00
  14   14   4      O    8   --   8.31425236E+01  9.21553220E+00  7.77695819E+00  7.24710433E+00
  15   15   4      O    8   --   8.36984729E+01  9.23372990E+00 -6.55649711E+00  7.25184099E+00
  16   16   5      O    8   --   9.81350392E+01  9.20090297E+00 -8.49152789E+00  7.16373058E+00
  17   17   5      O    8   --   9.79538374E+01  9.12190064E+00 -1.15644053E+01  7.16000617E+00
  18   18   5      O    8   --   9.81425736E+01  9.20099703E+00 -1.03392130E+00  7.16379232E+00
  19   19   4      O    8   --   8.36985947E+01  9.23370439E+00 -6.56324873E+00  7.25184545E+00
  20   20   4      O    8   --   8.36966231E+01  9.23368290E+00 -4.14911074E+00  7.25184747E+00
  21   21   4      O    8   --   8.31426216E+01  9.21557297E+00  7.86137250E+00  7.24710844E+00
  22   22   6      O    8   --   8.18679791E+01  9.32038021E+00  2.66063454E+01  7.26131028E+00
  23   23   6      O    8   --   8.18624723E+01  9.32034859E+00 -3.72114843E+01  7.26124913E+00
  24   24   6      O    8   --   8.14642987E+01  9.23812666E+00 -3.90945032E-01  7.25701061E+00
  25   25   5      O    8   --   9.81430085E+01  9.20108696E+00 -1.02818024E+00  7.16379313E+00
  26   26   5      O    8   --   9.81353537E+01  9.20105671E+00 -8.41724424E+00  7.16372968E+00
  27   27   5      O    8   --   9.79541331E+01  9.12192455E+00 -1.14681916E+01  7.16000575E+00
  28   28   6      O    8   --   8.18676550E+01  9.32035268E+00  2.68502735E+01  7.26131027E+00
  29   29   6      O    8   --   8.18621172E+01  9.32026199E+00 -3.75206559E+01  7.26124868E+00
  30   30   6      O    8   --   8.14639589E+01  9.23811629E+00 -4.10002638E-01  7.25701004E+00
  31   31   3      O    8   --   8.26414213E+01  9.24877444E+00 -1.28805615E+01  7.27480624E+00
  32   32   3      O    8   --   8.21894818E+01  9.24615245E+00  3.68062543E-01  7.27054581E+00
  33   33   3      O    8   --   8.26478823E+01  9.24885462E+00 -1.02362881E+01  7.27489035E+00
  34   34   2      O    8   --   9.68180829E+01  9.12873546E+00  1.21462323E+01  7.15524382E+00
  35   35   2      O    8   --   9.67359866E+01  9.17964806E+00  1.48932526E+01  7.15142187E+00
  36   36   2      O    8   --   9.68234551E+01  9.12879971E+00 -1.99832393E+00  7.15529200E+00
  37   37   7      As   33  --   3.92276699E+01  3.41950123E+01  7.82187584E+00  1.20832366E+01
  38   38   7      As   33  --   3.92253322E+01  3.41983445E+01  1.45964360E+01  1.20831948E+01
  39   39   7      As   33  --   3.92096554E+01  3.41925630E+01 -9.44888810E-01  1.20837705E+01
  40   40   7      As   33  --   3.92096730E+01  3.41993098E+01 -9.11874140E-01  1.20837721E+01
  41   41   7      As   33  --   3.92273459E+01  3.41950039E+01  7.85937884E+00  1.20832282E+01
  42   42   7      As   33  --   3.92256981E+01  3.41916114E+01  1.45697047E+01  1.20832070E+01
  43   43   8      As   33  --   3.92267964E+01  3.61308458E+01  2.17582196E+01  1.20819954E+01
  44   44   8      As   33  --   3.92646067E+01  3.61262888E+01  8.50096154E+00  1.20822089E+01
  45   45   8      As   33  --   3.92639113E+01  3.61218397E+01  7.99523472E+00  1.20822279E+01
  46   46   8      As   33  --   3.92646049E+01  3.61262851E+01  8.51280331E+00  1.20822087E+01
  47   47   8      As   33  --   3.92639010E+01  3.61307749E+01  8.02530820E+00  1.20822269E+01
  48   48   8      As   33  --   3.92268234E+01  3.61219148E+01  2.17522193E+01  1.20819974E+01
  49   49   9      Er   68  --   8.91965436E+01  1.30688607E+02 -2.40530016E+01  6.72327802E+00
  50   50   9      Er   68  --   8.91949687E+01  1.29961456E+02 -2.39458027E+01  6.72325881E+00
  51   51   10     Er   68  --   8.65749298E+01  6.12630737E+01 -1.23197798E+00  6.74896950E+00
  52   52   10     Er   68  --   8.65732418E+01  6.12651774E+01 -1.23014556E+00  6.74894881E+00
------------------------------------------------------------------------------------------------
  Sum                            3.98292223E+03  1.13731217E+03 -1.19582122E-11  4.31999995E+02
```

The error bar is the root of the sum of the squares of the two changes in each element's mean. It covers the settings and the choice between these two functionals, and not the choice of how to divide space.

| Element | First run (e) | Lighter settings (e) | HSE06 (e) | ± |
| --- | --- | --- | --- | --- |
| Er | +2.243 | +2.244 | +2.264 | 0.020 |
| As | +2.862 | +2.866 | +2.917 | 0.052 |
| O | -1.203 | -1.205 | -1.224 | 0.019 |

Hirshfeld's rule divides space otherwise. It shares the density at each point among the atoms in proportion to their free, neutral densities, and usually gives smaller charges. Here it was applied to the smooth valence density of the first run.

```
* Integrated atomic properties
# Integrable properties 1 to 4
# Id   cp   ncp   Name  Z   mult     Volume            Pop             Lap          electrons
  1    1    1      O    8   --   5.50346343E+01  8.26621156E+00 -2.30938118E+00  6.29849351E+00
  2    2    1      O    8   --   5.50347281E+01  8.26622635E+00 -2.31251993E+00  6.29849804E+00
  3    3    1      O    8   --   5.50347223E+01  8.26730416E+00 -2.31307069E+00  6.29849790E+00
  4    4    2      O    8   --   6.77661296E+01  8.22735268E+00 -2.01352245E+00  6.28255534E+00
  5    5    2      O    8   --   6.77661415E+01  8.22734261E+00 -1.99926353E+00  6.28254671E+00
  6    6    2      O    8   --   6.77661111E+01  8.22729578E+00 -2.01722327E+00  6.28254594E+00
  7    7    1      O    8   --   5.50346388E+01  8.26622544E+00 -2.30904522E+00  6.29855199E+00
  8    8    1      O    8   --   5.50347253E+01  8.26621320E+00 -2.31221183E+00  6.29854865E+00
  9    9    1      O    8   --   5.50347399E+01  8.26730140E+00 -2.31274505E+00  6.29854893E+00
  10   10   3      O    8   --   5.28056907E+01  8.30077004E+00 -2.36426610E+00  6.30693815E+00
  11   11   3      O    8   --   5.28056744E+01  8.30075885E+00 -2.36198576E+00  6.30693930E+00
  12   12   3      O    8   --   5.28056749E+01  8.27124907E+00 -2.36813662E+00  6.30693944E+00
  13   13   4      O    8   --   5.45073437E+01  8.28654081E+00 -2.36472369E+00  6.30277241E+00
  14   14   4      O    8   --   5.45073513E+01  8.27592692E+00 -2.39672976E+00  6.30277260E+00
  15   15   4      O    8   --   5.45073490E+01  8.28652826E+00 -2.36139208E+00  6.30277628E+00
  16   16   5      O    8   --   6.83789134E+01  8.29971675E+00 -2.10161141E+00  6.28264286E+00
  17   17   5      O    8   --   6.83789316E+01  8.31666652E+00 -2.10452351E+00  6.28264308E+00
  18   18   5      O    8   --   6.83788614E+01  8.29970007E+00 -2.10494086E+00  6.28263318E+00
  19   19   4      O    8   --   5.45073570E+01  8.28644347E+00 -2.36102175E+00  6.30271807E+00
  20   20   4      O    8   --   5.45073623E+01  8.28643082E+00 -2.36427901E+00  6.30272202E+00
  21   21   4      O    8   --   5.45073552E+01  8.27585244E+00 -2.39599394E+00  6.30272173E+00
  22   22   6      O    8   --   5.27215314E+01  8.28126566E+00 -2.44223338E+00  6.30258376E+00
  23   23   6      O    8   --   5.27214430E+01  8.28125046E+00 -2.44000318E+00  6.30257691E+00
  24   24   6      O    8   --   5.27214679E+01  8.26864586E+00 -2.47098827E+00  6.30257766E+00
  25   25   5      O    8   --   6.83788757E+01  8.29960145E+00 -2.10481413E+00  6.28272530E+00
  26   26   5      O    8   --   6.83789409E+01  8.29958673E+00 -2.10147613E+00  6.28271754E+00
  27   27   5      O    8   --   6.83788947E+01  8.31647882E+00 -2.10440315E+00  6.28271625E+00
  28   28   6      O    8   --   5.27215529E+01  8.28125111E+00 -2.44208970E+00  6.30252534E+00
  29   29   6      O    8   --   5.27214594E+01  8.28126237E+00 -2.43986955E+00  6.30252924E+00
  30   30   6      O    8   --   5.27214399E+01  8.26861391E+00 -2.47048539E+00  6.30252900E+00
  31   31   3      O    8   --   5.28056711E+01  8.30071412E+00 -2.36144816E+00  6.30698921E+00
  32   32   3      O    8   --   5.28056712E+01  8.27125962E+00 -2.36760592E+00  6.30698952E+00
  33   33   3      O    8   --   5.28057160E+01  8.30070640E+00 -2.36355333E+00  6.30699396E+00
  34   34   2      O    8   --   6.77661208E+01  8.22724322E+00 -1.99947131E+00  6.28247434E+00
  35   35   2      O    8   --   6.77661218E+01  8.22719655E+00 -2.01750345E+00  6.28247437E+00
  36   36   2      O    8   --   6.77661480E+01  8.22723467E+00 -2.01354846E+00  6.28246589E+00
  37   37   7      As   33  --   9.90922998E+01  4.43633462E+01  5.04909760E+00  1.43208291E+01
  38   38   7      As   33  --   9.90924293E+01  4.43555587E+01  5.05433209E+00  1.43208360E+01
  39   39   7      As   33  --   9.90925931E+01  4.43710713E+01  5.04158553E+00  1.43208463E+01
  40   40   7      As   33  --   9.90925138E+01  4.43554599E+01  5.04194598E+00  1.43208420E+01
  41   41   7      As   33  --   9.90923938E+01  4.43633568E+01  5.04920347E+00  1.43208353E+01
  42   42   7      As   33  --   9.90924983E+01  4.43711652E+01  5.05391726E+00  1.43208401E+01
  43   43   8      As   33  --   9.94270538E+01  3.22793712E+01  5.31315473E+00  1.43205166E+01
  44   44   8      As   33  --   9.94272567E+01  3.22806688E+01  5.30197659E+00  1.43205282E+01
  45   45   8      As   33  --   9.94269599E+01  3.22814773E+01  5.30765124E+00  1.43205097E+01
  46   46   8      As   33  --   9.94269784E+01  3.22806452E+01  5.30178431E+00  1.43205097E+01
  47   47   8      As   33  --   9.94271437E+01  3.22798318E+01  5.30784087E+00  1.43205224E+01
  48   48   8      As   33  --   9.94270605E+01  3.22810344E+01  5.31311653E+00  1.43205165E+01
  49   49   9      Er   68  --   1.73382981E+02  1.05199783E+02  4.95355267E+00  8.35007479E+00
  50   50   9      Er   68  --   1.73383032E+02  1.04746000E+02  4.95550190E+00  8.35007745E+00
  51   51   10     Er   68  --   1.68876791E+02  1.32398502E+02  4.82366784E+00  8.39792717E+00
  52   52   10     Er   68  --   1.68876752E+02  1.33201096E+02  4.81975248E+00  8.39792466E+00
------------------------------------------------------------------------------------------------
  Sum                            3.98292223E+03  1.23330873E+03 -2.55964139E-10  4.32000010E+02
```

critic2 took 16.3 s, reading the grids included, with 16 threads (AMD EPYC).

| Element | Valence | Mean N | Hirshfeld charge (e) | Bader charge (e) |
| --- | --- | --- | --- | --- |
| Er | 9 | 8.374 | +0.626 | +2.243 |
| As | 15 | 14.321 | +0.679 | +2.862 |
| O | 6 | 6.296 | -0.296 | -1.203 |

The nominal charges are oxidation states that were assumed with the composition, and not calculated, so they need not be this structure's. Against them the mean Bader charges are Er +2.24 for +3 (75%), As +2.86 for +5 (57%) and O -1.20 for -2 (60%).

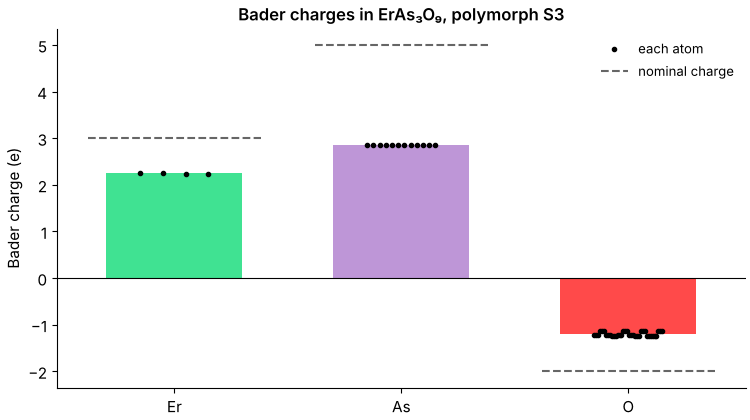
The Bader charge of each atom (dots) and each element's mean (bars), with the assumed nominal charges (dashed).

Neighbours are pairs with no third atom in the sphere that they span, and within 1.2 times either atom's nearest distance, with each distance scaled by the two covalent radii. A contact with under a fifth of the density of the densest one between the same elements is left out, as is one whose line dips twice. Along each pair's straight line the density of all electrons was interpolated, and its least value found. That lies close to the bond critical point of an unbent bond. It is low where closed shells touch, and higher where electrons are shared. Its place divides the distance into two radii.

| Pair | Distance (Å) | In the cell | Least density (e/Å³) | First radius (Å) | Second radius (Å) |
| --- | --- | --- | --- | --- | --- |
| As2–O5 | 1.790 | 12 | 1.134 | 0.84 | 0.95 |
| As1–O2 | 1.798 | 12 | 1.120 | 0.85 | 0.95 |
| As1–O1 | 1.849 | 12 | 0.976 | 0.87 | 0.98 |
| As2–O4 | 1.857 | 12 | 0.960 | 0.87 | 0.98 |
| As1–O3 | 1.865 | 12 | 0.941 | 0.88 | 0.99 |
| As2–O6 | 1.866 | 12 | 0.944 | 0.88 | 0.99 |
| Er2–O4 | 2.242 | 6 | 0.474 | 1.19 | 1.05 |
| Er2–O3 | 2.246 | 6 | 0.471 | 1.19 | 1.06 |
| Er1–O1 | 2.277 | 6 | 0.437 | 1.21 | 1.07 |
| Er1–O6 | 2.286 | 6 | 0.430 | 1.20 | 1.08 |

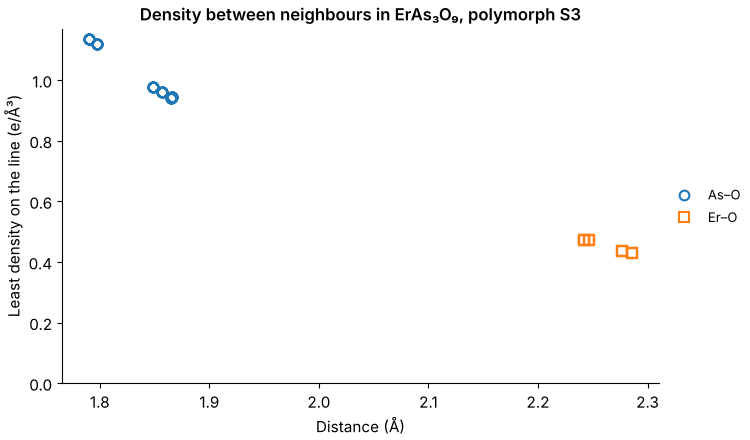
The least electron density on the straight line between each pair of neighbours, against their distance.

This is the density in e/Å³ along the densest contact of each pair of elements, against the share of the way from the first atom to the second.

| Share | As–O, 1.79 Å | Er–O, 2.24 Å |
| --- | --- | --- |
| 0.15 | 64.8 | 58.5 |
| 0.20 | 27.8 | 16.9 |
| 0.25 | 10.6 | 7.3 |
| 0.30 | 4.28 | 3.9 |
| 0.35 | 2.08 | 2.12 |
| 0.40 | 1.36 | 1.16 |
| 0.45 | 1.15 | 0.683 |
| 0.50 | 1.16 | 0.496 |
| 0.55 | 1.3 | 0.488 |
| 0.60 | 1.59 | 0.619 |
| 0.65 | 2.05 | 0.921 |
| 0.70 | 2.75 | 1.48 |
| 0.75 | 3.76 | 2.42 |
| 0.80 | 5.05 | 3.93 |
| 0.85 | 6.8 | 6 |

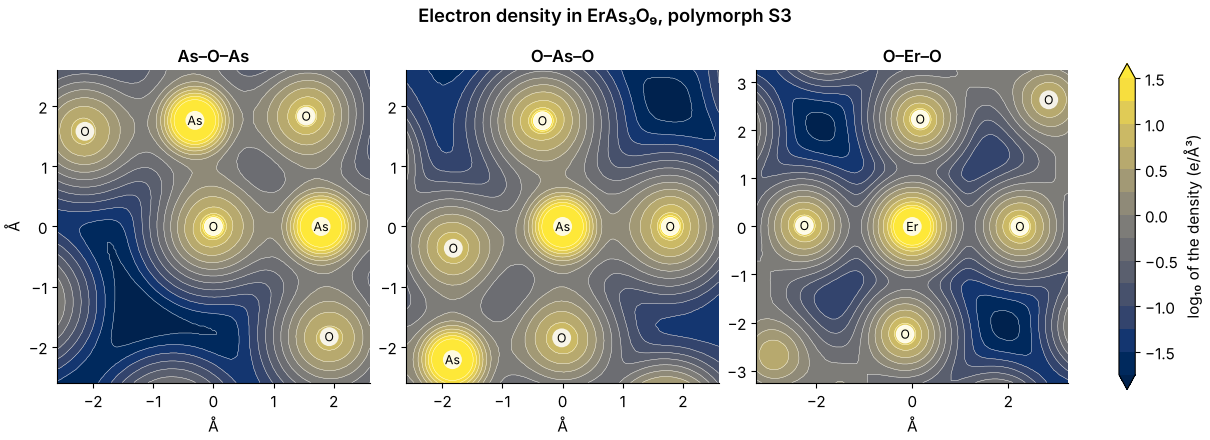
The density of all electrons in planes through As–O–As, O–As–O and O–Er–O, with contours a quarter of a decade apart. Atoms within 0.35 Å of a plane are labelled.

The electron localisation function, ELF, is near 1 where electrons pair, 0.5 in a uniform gas, and near 0 between closed shells. It was found from the smooth valence orbitals on a grid of 50×50×70 points, so it is only qualitative near a nucleus, and means nothing inside the cores. These are its values along the same lines.

| Share | As–O | Er–O |
| --- | --- | --- |
| 0.25 | 0.43 | 0.22 |
| 0.30 | 0.53 | 0.31 |
| 0.35 | 0.63 | 0.32 |
| 0.40 | 0.69 | 0.26 |
| 0.45 | 0.72 | 0.18 |
| 0.50 | 0.74 | 0.17 |
| 0.55 | 0.76 | 0.29 |
| 0.60 | 0.80 | 0.54 |
| 0.65 | 0.82 | 0.77 |
| 0.70 | 0.80 | 0.86 |
| 0.75 | 0.75 | 0.87 |

| Pair | Mean ELF where the density is least |
| --- | --- |
| As–O | 0.69 |
| Er–O | 0.22 |

Its maxima above 0.6 that lie over 0.45 Å from every nucleus mark bonding pairs, lone pairs, or the closed outer shell of an anion or a cation. One this close to a heavy atom can lie inside its core. In a void with almost no density the function is unreliable. Those over 0.5 Å beyond the nearest atom's covalent radius aren't listed. This is the highest beside each site.

| Nearest site | ELF | Fractional position | Distance (Å) | Next nearest | Its distance (Å) |
| --- | --- | --- | --- | --- | --- |
| O2 | 0.90 | 0.280 0.440 0.900 | 0.60 | As1 | 2.06 |
| O5 | 0.90 | 0.440 0.100 0.386 | 0.59 | As2 | 2.03 |
| O1 | 0.89 | 0.580 0.420 0.843 | 0.57 | As1 | 2.10 |
| O4 | 0.89 | 0.740 0.520 0.343 | 0.60 | As2 | 2.09 |
| O6 | 0.88 | 0.880 0.480 0.600 | 0.64 | Er1 | 1.86 |
| O3 | 0.88 | 0.960 0.840 0.886 | 0.61 | Er2 | 1.77 |

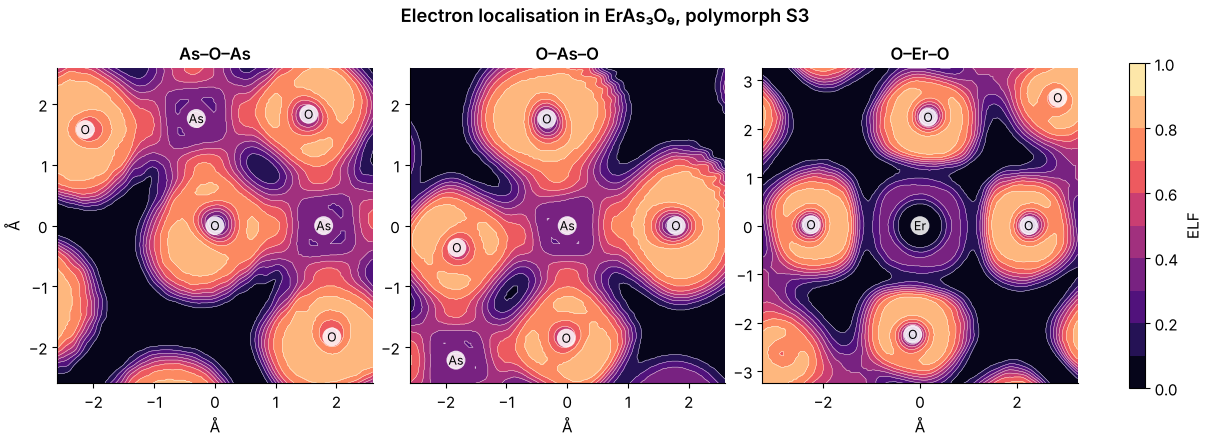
The electron localisation function of the valence electrons in planes through As–O–As, O–As–O and O–Er–O. Atoms within 0.35 Å of a plane are labelled, and values inside their cores mean nothing. Any specks or ragged edges where the density is low are numerical noise.

VASP averages an electron's electrostatic energy in the smooth density over a small sphere round each nucleus. Between atoms of one element, a lower energy tends to bind the core electrons more tightly. It isn't a core level, which also feels exchange and correlation, and the true shape of the atom's own shells inside its sphere. So calculated core levels can split by more or less. These are VASP's values in eV, with the atoms in order of atomic number.

```
 average (electrostatic) potential at core
       1-120.8295       2-120.8295       3-120.8295       4-120.2081       5-120.2082
       6-120.2082       7-120.8285       8-120.8285       9-120.8286      10-120.7485
      11-120.7485      12-120.7485      13-120.7159      14-120.7159      15-120.7158
      16-120.2389      17-120.2389      18-120.2390      19-120.7169      20-120.7169
      21-120.7169      22-120.8500      23-120.8500      24-120.8500      25-120.2376
      26-120.2377      27-120.2378      28-120.8511      29-120.8510      30-120.8510
      31-120.7475      32-120.7475      33-120.7474      34-120.2094      35-120.2094
      36-120.2096      37 -39.8658      38 -39.8658      39 -39.8658      40 -39.8658
      41 -39.8658      42 -39.8658      43 -39.8675      44 -39.8675      45 -39.8675
      46 -39.8675      47 -39.8675      48 -39.8675      49 -38.1602      50 -38.1602
      51 -37.6553      52 -37.6554
```

| Site | Energy at the core (eV) | Below the element's mean (eV) | Madelung potential of the Bader charges (V) | Of the nominal charges (V) |
| --- | --- | --- | --- | --- |
| Er1 | -38.160 | +0.25 | -21.75 | -31.21 |
| Er2 | -37.655 | -0.25 | -21.89 | -31.44 |
| As1 | -39.866 | 0.00 | -30.89 | -52.70 |
| As2 | -39.867 | 0.00 | -30.89 | -52.68 |
| O1 | -120.829 | +0.23 | +17.12 | +28.40 |
| O2 | -120.209 | -0.39 | +14.74 | +26.66 |
| O3 | -120.748 | +0.15 | +18.19 | +29.68 |
| O4 | -120.716 | +0.12 | +17.43 | +28.88 |
| O5 | -120.238 | -0.36 | +14.81 | +26.65 |
| O6 | -120.851 | +0.25 | +17.85 | +29.33 |

The Madelung potentials are Ewald sums over point charges at the other nuclei. A higher one binds electrons more tightly, but it leaves out the atom's own charge and the shapes of its neighbours, so it need not follow small shifts. Their energy, E = ½ Σ qV, is -19.06 eV per atom with the Bader charges and -53.58 with the nominal ones.

## Thermal expansion and heat capacity of polymorph S3

The phonons here are calculated in the learned interatomic potential that was used for the structure search.

A harmonic crystal doesn't expand. A real one does because its frequencies change with strain, so that straining it can lower the phonons' free energy at the cost of some elastic energy. Two routes are taken. The first expands to first order about the static structure, which gives every direction. The second finds the least of the free energy over several volumes, which also gives the bulk modulus against temperature, but it keeps the static shape of the cell at each volume. Neither includes the change of frequency that the phonons' own amplitudes bring.

### Polymorph S3

The structure (R-3m, 52 atoms) was taken from DFT and relaxed again in the learned potential, since phonons need a structure at rest in the forces that are used. Its volume went from 11.350 to 11.308 Å³ per atom, a change of −0.4%, and the furthest that an atom moved within the cell was 0.020 Å. The conventional cell is then a = 8.314, b = 8.314 and c = 29.473 Å, with α = 90.0°, β = 90.0° and γ = 120.0°.

The force constants come from moving each of the 52 atoms of the primitive cell by ±0.02 Å along three axes, in a supercell of 3380 atoms whose shortest repeat is 33.8 Å. On a mesh of 8×8×6 wave vectors, which avoids Γ, the frequencies reach 24.45 THz and average 13.59 THz. The lowest is 0.20 THz, so none is imaginary.

The mesh's modes are spread as follows, per atom of the crystal. Each mode is divided among the elements by their shares of its kinetic energy.

| Frequency (THz) | All | O | As | Er |
| --- | --- | --- | --- | --- |
| 0.00 to 0.82 | 0.0019 | 0.0005 | 0.0008 | 0.0006 |
| 0.82 to 1.63 | 0.0127 | 0.0033 | 0.0050 | 0.0044 |
| 1.63 to 2.45 | 0.0898 | 0.0146 | 0.0237 | 0.0516 |
| 2.45 to 3.26 | 0.1033 | 0.0201 | 0.0296 | 0.0536 |
| 3.26 to 4.08 | 0.1272 | 0.0288 | 0.0464 | 0.0521 |
| 4.08 to 4.89 | 0.1060 | 0.0302 | 0.0430 | 0.0327 |
| 4.89 to 5.71 | 0.1216 | 0.0325 | 0.0700 | 0.0191 |
| 5.71 to 6.52 | 0.0637 | 0.0127 | 0.0472 | 0.0037 |
| 6.52 to 7.34 | 0.0545 | 0.0311 | 0.0210 | 0.0025 |
| 7.34 to 8.15 | 0.0864 | 0.0589 | 0.0260 | 0.0015 |
| 8.15 to 8.97 | 0.1504 | 0.1180 | 0.0308 | 0.0017 |
| 8.97 to 9.78 | 0.1092 | 0.0733 | 0.0343 | 0.0017 |
| 9.78 to 10.60 | 0.1129 | 0.0843 | 0.0270 | 0.0016 |
| 10.60 to 11.41 | 0.1418 | 0.1126 | 0.0282 | 0.0010 |
| 11.41 to 12.23 | 0.0908 | 0.0562 | 0.0341 | 0.0005 |
| 12.23 to 13.04 | 0.1032 | 0.0421 | 0.0605 | 0.0006 |
| 13.04 to 13.86 | 0.0766 | 0.0450 | 0.0312 | 0.0004 |
| 13.86 to 14.67 | 0.0666 | 0.0530 | 0.0133 | 0.0004 |
| 14.67 to 15.49 | 0.0706 | 0.0685 | 0.0021 | 0.0000 |
| 15.49 to 16.30 | 0.0721 | 0.0688 | 0.0033 | 0.0000 |
| 16.30 to 17.12 | 0.0995 | 0.0901 | 0.0093 | 0.0000 |
| 17.12 to 17.93 | 0.1124 | 0.0993 | 0.0130 | 0.0001 |
| 17.93 to 18.75 | 0.1400 | 0.1239 | 0.0161 | 0.0001 |
| 18.75 to 19.56 | 0.0835 | 0.0749 | 0.0086 | 0.0000 |
| 19.56 to 20.38 | 0.1487 | 0.1315 | 0.0171 | 0.0001 |
| 20.38 to 21.19 | 0.0552 | 0.0473 | 0.0078 | 0.0000 |
| 21.19 to 22.01 | 0.0832 | 0.0737 | 0.0096 | 0.0000 |
| 22.01 to 22.82 | 0.1508 | 0.1370 | 0.0138 | 0.0001 |
| 22.82 to 23.64 | 0.2736 | 0.2618 | 0.0113 | 0.0005 |
| 23.64 to 24.45 | 0.0915 | 0.0832 | 0.0082 | 0.0002 |

#### Heat capacity and entropy

With x = hν/kT, a mode adds k·x²eˣ/(eˣ − 1)² to the heat capacity, k[x/(eˣ − 1) − ln(1 − e⁻ˣ)] to the entropy, and hν/2 + kT ln(1 − e⁻ˣ) to the free energy. These are averaged over the mesh, and given per atom. The mean square frequency is 232.24 THz², which corresponds to a Debye temperature of (h/k)·√(5⟨ν²⟩/3) = 944 K.

| T (K) | Free energy (meV) | Energy (meV) | Entropy (k) | Cv (k) | Cv (J/(g K)) |
| --- | --- | --- | --- | --- | --- |
| 0 | 84.30 | 84.30 | 0.0000 | 0.0000 | 0.0000 |
| 30 | 84.28 | 84.36 | 0.0325 | 0.0920 | 0.0185 |
| 40 | 84.23 | 84.47 | 0.0691 | 0.1681 | 0.0339 |
| 50 | 84.16 | 84.65 | 0.1153 | 0.2491 | 0.0502 |
| 75 | 83.76 | 85.41 | 0.2552 | 0.4555 | 0.0918 |
| 100 | 83.04 | 86.62 | 0.4148 | 0.6645 | 0.1340 |
| 125 | 81.97 | 88.27 | 0.5856 | 0.8732 | 0.1761 |
| 150 | 80.51 | 90.38 | 0.7630 | 1.0775 | 0.2173 |
| 200 | 76.45 | 95.85 | 1.1258 | 1.4540 | 0.2932 |
| 250 | 70.82 | 102.81 | 1.4852 | 1.7674 | 0.3564 |
| 300 | 63.67 | 110.98 | 1.8302 | 2.0139 | 0.4061 |
| 350 | 55.08 | 120.09 | 2.1555 | 2.2032 | 0.4443 |
| 400 | 45.13 | 129.91 | 2.4596 | 2.3481 | 0.4735 |
| 450 | 33.91 | 140.27 | 2.7429 | 2.4597 | 0.4960 |
| 500 | 21.52 | 151.07 | 3.0067 | 2.5465 | 0.5135 |
| 600 | −6.49 | 173.58 | 3.4827 | 2.6696 | 0.5383 |
| 700 | −38.34 | 196.95 | 3.9007 | 2.7499 | 0.5545 |
| 800 | −73.58 | 220.90 | 4.2716 | 2.8046 | 0.5656 |
| 900 | −111.85 | 245.25 | 4.6043 | 2.8435 | 0.5734 |
| 1000 | −152.84 | 269.88 | 4.9055 | 2.8720 | 0.5791 |

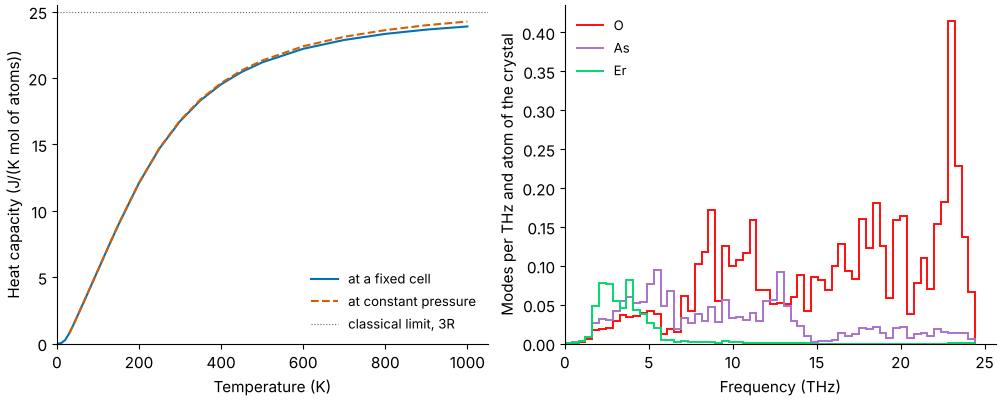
The lattice's heat capacity in S3 (left), and the density of the phonons from which it comes, divided among the elements by their shares of each mode's kinetic energy (right).

#### Stiffness

The cell was strained by ±0.6% in each of the six Voigt directions, with shears as engineering strains, and its atoms were relaxed each time. x, y and z are the Cartesian axes in which the conventional cell's unit vectors are a = (1.000, 0.000, 0.000), b = (−0.500, 0.866, 0.000), c = (0.000, 0.000, 1.000). Stresses are in GPa, and positive in tension.

| Strain | xx | yy | zz | yz | xz | xy | Energy (meV/atom) | Largest shift (Å) |
| --- | --- | --- | --- | --- | --- | --- | --- | --- |
| +xx | 2.074 | 0.848 | 0.409 | −0.146 | 0.000 | 0.000 | 0.442 | 0.006 |
| −xx | −2.131 | −0.876 | −0.429 | 0.154 | 0.000 | 0.000 | 0.450 | 0.007 |
| +yy | 0.843 | 2.076 | 0.408 | 0.145 | 0.000 | 0.000 | 0.441 | 0.007 |
| −yy | −0.879 | −2.128 | −0.429 | −0.154 | 0.000 | 0.000 | 0.451 | 0.007 |
| +zz | 0.408 | 0.408 | 1.064 | 0.000 | 0.000 | 0.000 | 0.228 | 0.007 |
| −zz | −0.429 | −0.429 | −1.092 | 0.000 | 0.000 | 0.000 | 0.230 | 0.007 |
| +yz | −0.151 | 0.148 | −0.005 | 0.321 | 0.000 | 0.000 | 0.070 | 0.009 |
| −yz | 0.148 | −0.151 | −0.005 | −0.325 | 0.000 | 0.000 | 0.071 | 0.009 |
| +xz | 0.000 | −0.001 | −0.004 | 0.003 | 0.323 | −0.150 | 0.070 | 0.008 |
| −xz | 0.000 | −0.001 | −0.004 | 0.003 | −0.323 | 0.150 | 0.070 | 0.008 |
| +xy | −0.001 | −0.004 | −0.002 | 0.000 | −0.149 | 0.620 | 0.133 | 0.005 |
| −xy | −0.001 | −0.004 | −0.002 | 0.000 | 0.149 | −0.620 | 0.133 | 0.005 |

Each column of the stiffness is the difference between two such stresses over 0.012. So C₁₁ = (2.074 − (−2.131))/0.012 = 350.4 GPa. Making the matrix symmetric and giving it the relaxed structure's symmetry changes no entry by more than 0.2 GPa.

| C (GPa) | xx | yy | zz | yz | xz | xy |
| --- | --- | --- | --- | --- | --- | --- |
| xx | 350.4 | 143.6 | 69.8 | −25.0 | 0.0 | 0.0 |
| yy | 143.6 | 350.4 | 69.8 | 25.0 | 0.0 | 0.0 |
| zz | 69.8 | 69.8 | 179.6 | 0.0 | 0.0 | 0.0 |
| yz | −25.0 | 25.0 | 0.0 | 53.8 | 0.0 | 0.0 |
| xz | 0.0 | 0.0 | 0.0 | 0.0 | 53.8 | −25.0 |
| xy | 0.0 | 0.0 | 0.0 | 0.0 | −25.0 | 103.4 |

Its least eigenvalue is 43.5 GPa, so it resists every strain. Its inverse is the compliance S, and one over the sum of S's upper left nine entries is the static bulk modulus under even pressure, 137.6 GPa.

#### Grüneisen parameters

The force constants were calculated again in each of the twelve strained cells. A mode with eigenvector e and angular frequency ω then has γᵢ = −⟨e|∂D/∂εᵢ|e⟩/(2ω²) = −∂ln ω/∂εᵢ, where D is the dynamical matrix, and its volume parameter is the mean of γ along x, y and z. The optical modes at Γ are these. Each tensor is given the relaxed structure's symmetry, since a supercell can have less. Modes within 0.005 THz share their mean. No separate long-range electric term is added to the phonons, so the splitting of longitudinal from transverse optical modes is missing at Γ and rough near it.

| Mode | THz | Mostly | γ xx | γ yy | γ zz | γ volume |
| --- | --- | --- | --- | --- | --- | --- |
| 4 | 2.15 | Er 67% | −0.54 | −0.54 | −0.48 | −0.52 |
| 5 | 2.15 | Er 67% | −0.69 | −0.69 | −0.81 | −0.73 |
| 6 | 2.46 | Er 75% | −0.95 | −0.95 | −0.35 | −0.75 |
| 7 | 2.46 | Er 75% | −0.95 | −0.95 | −0.35 | −0.75 |
| 8 | 2.57 | As 56% | 0.87 | 0.87 | 2.52 | 1.42 |
| 9 | 2.58 | As 56% | 0.87 | 0.87 | 2.52 | 1.42 |
| 10 | 2.91 | Er 95% | 1.37 | 1.37 | 2.73 | 1.83 |
| 11 | 2.91 | Er 95% | 1.38 | 1.38 | 3.05 | 1.94 |
| 12 | 3.80 | Er 66% | 0.78 | 0.78 | 2.09 | 1.21 |
| 13 | 3.80 | Er 66% | 0.78 | 0.78 | 2.09 | 1.21 |
| 14 | 4.06 | Er 98% | 2.14 | 2.14 | 1.89 | 2.05 |
| 15 | 4.09 | As 42% | 1.37 | 1.37 | 1.94 | 1.56 |
| 16 | 4.19 | Er 66% | 1.74 | 1.74 | 2.26 | 1.91 |
| 17 | 4.43 | As 58% | −0.19 | −0.19 | 0.31 | −0.02 |
| 18 | 4.43 | As 58% | −0.19 | −0.19 | 0.31 | −0.02 |
| 19 | 4.70 | Er 64% | 1.52 | 1.52 | 0.63 | 1.23 |
| 20 | 4.79 | As 59% | 0.05 | 0.05 | 0.22 | 0.11 |
| 21 | 4.79 | As 59% | 0.05 | 0.05 | 0.22 | 0.11 |
| 22 | 4.83 | As 49% | 0.44 | 0.44 | 1.04 | 0.64 |
| 23 | 4.83 | As 49% | 0.44 | 0.44 | 1.04 | 0.64 |
| 24 | 4.89 | As 86% | −0.34 | −0.34 | −0.09 | −0.26 |
| 25 | 5.03 | As 83% | −0.07 | −0.07 | −0.06 | −0.07 |
| 26 | 5.09 | As 90% | 0.76 | 0.76 | 0.99 | 0.84 |
| 27 | 5.15 | As 87% | 1.10 | 1.10 | 0.94 | 1.05 |
| 28 | 5.19 | As 49% | 0.42 | 0.42 | 0.84 | 0.56 |
| 29 | 5.19 | As 49% | 0.42 | 0.42 | 0.84 | 0.56 |
| 30 | 5.48 | Er 97% | 1.33 | 1.33 | 0.63 | 1.10 |
| 31 | 6.00 | As 95% | 0.73 | 0.73 | 0.44 | 0.64 |
| 32 | 6.20 | As 96% | 0.75 | 0.75 | 0.79 | 0.77 |
| 33 | 7.23 | O 96% | 1.11 | 1.11 | −0.09 | 0.71 |
| 34 | 7.24 | O 62% | 1.21 | 1.21 | 0.17 | 0.86 |
| 35 | 7.24 | O 62% | 1.21 | 1.21 | 0.17 | 0.86 |
| 36 | 7.26 | O 73% | 1.31 | 1.31 | −0.04 | 0.86 |
| 37 | 7.26 | O 73% | 1.31 | 1.31 | −0.04 | 0.86 |
| 38 | 7.85 | O 95% | 0.90 | 0.90 | −0.43 | 0.46 |
| 39 | 7.94 | As 49% | 1.47 | 1.47 | 1.09 | 1.34 |
| 40 | 7.94 | As 49% | 1.47 | 1.47 | 1.09 | 1.34 |
| 41 | 8.11 | O 99% | 0.67 | 0.67 | 0.16 | 0.50 |
| 42 | 8.23 | O 80% | 0.86 | 0.86 | 0.13 | 0.62 |
| 43 | 8.24 | O 80% | 0.86 | 0.86 | 0.13 | 0.62 |
| 44 | 8.48 | O 98% | 0.53 | 0.53 | −0.22 | 0.28 |
| 45 | 8.60 | O 72% | 1.45 | 1.45 | 0.55 | 1.15 |
| 46 | 8.60 | O 72% | 1.45 | 1.45 | 0.55 | 1.15 |
| 47 | 8.72 | O 78% | 0.76 | 0.76 | 0.54 | 0.69 |
| 48 | 8.72 | O 78% | 0.71 | 0.71 | 0.52 | 0.64 |
| 49 | 8.95 | O 54% | 1.17 | 1.17 | 0.89 | 1.08 |
| 50 | 8.95 | O 55% | 1.17 | 1.17 | 0.89 | 1.08 |
| 51 | 9.55 | O 72% | 0.87 | 0.87 | 0.30 | 0.68 |
| 52 | 9.56 | O 72% | 0.85 | 0.85 | 0.27 | 0.65 |
| 53 | 9.80 | O 84% | 1.11 | 1.11 | 0.47 | 0.90 |
| 54 | 9.81 | O 84% | 1.10 | 1.10 | 0.46 | 0.88 |
| 55 | 9.85 | O 75% | 1.37 | 1.37 | 0.37 | 1.04 |
| 56 | 10.46 | O 53% | 1.36 | 1.36 | 0.00 | 0.90 |
| 57 | 10.47 | O 83% | 0.83 | 0.83 | 0.31 | 0.66 |
| 58 | 10.47 | O 83% | 0.83 | 0.83 | 0.31 | 0.66 |
| 59 | 10.59 | O 83% | 1.27 | 1.27 | 0.64 | 1.06 |
| 60 | 10.81 | O 70% | 0.81 | 0.81 | 0.32 | 0.65 |
| 61 | 10.82 | O 70% | 0.81 | 0.81 | 0.32 | 0.65 |
| 62 | 11.25 | O 77% | 0.81 | 0.81 | 0.50 | 0.70 |
| 63 | 11.25 | O 77% | 0.81 | 0.81 | 0.50 | 0.70 |
| 64 | 11.28 | O 85% | 1.20 | 1.20 | 0.23 | 0.88 |
| 65 | 11.46 | O 56% | 1.16 | 1.16 | 0.29 | 0.87 |
| 66 | 11.47 | O 56% | 1.16 | 1.16 | 0.29 | 0.87 |
| 67 | 11.65 | O 71% | 0.87 | 0.87 | 0.17 | 0.64 |
| 68 | 11.65 | O 71% | 0.87 | 0.87 | 0.17 | 0.64 |
| 69 | 11.80 | O 63% | 1.36 | 1.36 | 0.68 | 1.13 |
| 70 | 11.94 | O 61% | 0.84 | 0.84 | 0.25 | 0.65 |
| 71 | 11.94 | O 61% | 0.84 | 0.84 | 0.25 | 0.65 |
| 72 | 12.11 | O 72% | 1.17 | 1.17 | 0.39 | 0.91 |
| 73 | 12.12 | O 73% | 0.62 | 0.62 | 0.11 | 0.45 |
| 74 | 12.12 | O 73% | 0.62 | 0.62 | 0.11 | 0.45 |
| 75 | 12.22 | O 87% | 1.02 | 1.02 | 0.20 | 0.75 |
| 76 | 12.36 | O 59% | 1.15 | 1.15 | 0.61 | 0.97 |
| 77 | 12.73 | As 89% | 1.14 | 1.14 | 0.45 | 0.91 |
| 78 | 12.73 | As 89% | 1.14 | 1.14 | 0.45 | 0.91 |
| 79 | 12.78 | As 91% | 1.07 | 1.07 | 0.42 | 0.85 |
| 80 | 12.79 | As 91% | 1.07 | 1.07 | 0.42 | 0.85 |
| 81 | 14.22 | O 83% | 0.79 | 0.79 | 0.09 | 0.56 |
| 82 | 14.39 | O 89% | 0.99 | 0.99 | 0.37 | 0.78 |
| 83 | 14.40 | O 97% | 2.18 | 2.18 | 0.52 | 1.63 |
| 84 | 14.44 | O 74% | 0.74 | 0.74 | 0.23 | 0.57 |
| 85 | 14.47 | O 72% | 0.85 | 0.85 | 0.25 | 0.65 |
| 86 | 14.81 | O 100% | 2.08 | 2.08 | 0.24 | 1.47 |
| 87 | 14.83 | O 96% | 1.89 | 1.89 | 0.50 | 1.43 |
| 88 | 15.02 | O 99% | 1.87 | 1.87 | 0.15 | 1.30 |
| 89 | 15.68 | O 99% | 1.71 | 1.71 | 0.39 | 1.27 |
| 90 | 15.68 | O 99% | 1.71 | 1.71 | 0.39 | 1.27 |
| 91 | 16.14 | O 83% | 1.61 | 1.61 | 0.78 | 1.33 |
| 92 | 16.14 | O 83% | 1.61 | 1.61 | 0.78 | 1.33 |
| 93 | 16.17 | O 98% | 1.56 | 1.56 | 0.41 | 1.18 |
| 94 | 16.17 | O 98% | 1.56 | 1.56 | 0.41 | 1.18 |
| 95 | 16.31 | O 90% | 1.88 | 1.88 | 0.72 | 1.49 |
| 96 | 16.55 | O 89% | 2.13 | 2.13 | 0.74 | 1.67 |
| 97 | 17.01 | O 87% | 1.68 | 1.68 | 0.89 | 1.42 |
| 98 | 17.01 | O 87% | 1.68 | 1.68 | 0.89 | 1.42 |
| 99 | 17.57 | O 92% | 1.85 | 1.85 | 0.69 | 1.46 |
| 100 | 17.57 | O 92% | 1.85 | 1.85 | 0.69 | 1.46 |
| 101 | 17.82 | O 91% | 1.61 | 1.61 | 0.28 | 1.17 |
| 102 | 17.87 | O 93% | 1.80 | 1.80 | 0.48 | 1.36 |
| 103 | 18.02 | O 79% | 1.51 | 1.51 | 0.78 | 1.26 |
| 104 | 18.03 | O 79% | 1.51 | 1.51 | 0.77 | 1.26 |
| 105 | 18.27 | O 97% | 1.52 | 1.52 | 0.67 | 1.23 |
| 106 | 18.28 | O 97% | 1.52 | 1.52 | 0.67 | 1.23 |
| 107 | 18.32 | O 87% | 1.77 | 1.77 | 0.43 | 1.32 |
| 108 | 18.33 | O 87% | 1.77 | 1.77 | 0.43 | 1.32 |
| 109 | 18.40 | O 66% | 1.14 | 1.14 | 0.41 | 0.90 |
| 110 | 18.51 | O 92% | 1.71 | 1.71 | 0.41 | 1.28 |
| 111 | 18.52 | O 92% | 1.71 | 1.71 | 0.41 | 1.28 |
| 112 | 18.84 | O 94% | 1.43 | 1.43 | 0.45 | 1.10 |
| 113 | 18.84 | O 94% | 1.43 | 1.43 | 0.45 | 1.10 |
| 114 | 19.22 | O 79% | 1.11 | 1.11 | 0.37 | 0.86 |
| 115 | 19.57 | O 89% | 1.06 | 1.06 | 0.39 | 0.84 |
| 116 | 19.57 | O 89% | 1.06 | 1.06 | 0.39 | 0.84 |
| 117 | 19.79 | O 89% | 1.14 | 1.14 | 0.43 | 0.90 |
| 118 | 19.80 | O 89% | 1.14 | 1.14 | 0.43 | 0.90 |
| 119 | 19.91 | O 95% | 1.30 | 1.30 | 0.26 | 0.95 |
| 120 | 19.91 | O 95% | 1.30 | 1.30 | 0.26 | 0.95 |
| 121 | 20.00 | O 96% | 1.28 | 1.28 | 0.21 | 0.92 |
| 122 | 20.00 | O 96% | 1.28 | 1.28 | 0.21 | 0.92 |
| 123 | 20.03 | O 69% | 1.31 | 1.31 | 0.52 | 1.04 |
| 124 | 21.02 | O 76% | 1.04 | 1.04 | 0.33 | 0.81 |
| 125 | 21.20 | O 93% | 1.38 | 1.38 | 0.03 | 0.93 |
| 126 | 21.38 | O 78% | 1.13 | 1.13 | 0.63 | 0.97 |
| 127 | 21.39 | O 91% | 1.36 | 1.36 | −0.08 | 0.88 |
| 128 | 21.53 | O 91% | 0.97 | 0.97 | 0.80 | 0.91 |
| 129 | 21.54 | O 91% | 0.97 | 0.97 | 0.80 | 0.91 |
| 130 | 22.15 | O 86% | 0.89 | 0.89 | 0.32 | 0.70 |
| 131 | 22.15 | O 86% | 0.89 | 0.89 | 0.32 | 0.70 |
| 132 | 22.26 | O 100% | 1.21 | 1.21 | 0.18 | 0.87 |
| 133 | 22.37 | O 93% | 0.88 | 0.88 | 0.58 | 0.78 |
| 134 | 22.38 | O 93% | 0.88 | 0.88 | 0.58 | 0.78 |
| 135 | 22.40 | O 86% | 1.14 | 1.14 | 0.14 | 0.81 |
| 136 | 22.40 | O 86% | 1.14 | 1.14 | 0.14 | 0.81 |
| 137 | 22.49 | O 99% | 1.13 | 1.13 | 0.16 | 0.80 |
| 138 | 22.85 | O 99% | 0.72 | 0.72 | 0.83 | 0.76 |
| 139 | 22.89 | O 99% | 0.73 | 0.73 | 0.73 | 0.73 |
| 140 | 22.90 | O 99% | 0.73 | 0.73 | 0.73 | 0.73 |
| 141 | 22.90 | O 99% | 0.73 | 0.73 | 0.73 | 0.73 |
| 142 | 22.99 | O 98% | 0.75 | 0.75 | 0.73 | 0.74 |
| 143 | 22.99 | O 98% | 0.75 | 0.75 | 0.73 | 0.74 |
| 144 | 23.11 | O 95% | 0.94 | 0.94 | 0.72 | 0.86 |
| 145 | 23.11 | O 95% | 0.94 | 0.94 | 0.72 | 0.86 |
| 146 | 23.17 | O 98% | 0.86 | 0.86 | 0.55 | 0.76 |
| 147 | 23.17 | O 98% | 0.86 | 0.86 | 0.55 | 0.76 |
| 148 | 23.26 | O 92% | 0.65 | 0.65 | 0.45 | 0.58 |
| 149 | 23.29 | O 99% | 0.87 | 0.87 | 1.00 | 0.91 |
| 150 | 23.43 | O 96% | 0.78 | 0.78 | 0.48 | 0.68 |
| 151 | 23.43 | O 96% | 0.78 | 0.78 | 0.48 | 0.68 |
| 152 | 23.75 | O 93% | 0.95 | 0.95 | 0.49 | 0.79 |
| 153 | 23.75 | O 93% | 0.95 | 0.95 | 0.49 | 0.79 |
| 154 | 23.77 | O 81% | 0.82 | 0.82 | 0.39 | 0.68 |
| 155 | 23.99 | O 98% | 0.88 | 0.88 | 0.98 | 0.91 |
| 156 | 24.46 | O 84% | 1.09 | 1.09 | 0.82 | 1.00 |

Over the whole mesh, with the branches numbered by frequency at each wave vector:

| Branch | Range (THz) | Mean γ | Its standard deviation | Heat capacity at 300 K (k) | Mostly |
| --- | --- | --- | --- | --- | --- |
| 1 | 0.20 to 1.99 | −0.68 | 1.16 | 0.995 | Er 43% |
| 2 | 0.38 to 2.10 | −0.68 | 1.24 | 0.993 | Er 49% |
| 3 | 0.75 to 2.17 | −0.59 | 0.88 | 0.992 | Er 53% |
| 4 | 1.76 to 2.27 | −0.47 | 0.62 | 0.991 | Er 59% |
| 5 | 2.07 to 2.46 | 0.04 | 0.47 | 0.989 | Er 63% |
| 6 | 2.18 to 2.64 | 0.08 | 0.31 | 0.987 | Er 64% |
| 7 | 2.22 to 2.83 | 0.29 | 0.58 | 0.986 | Er 59% |
| 8 | 2.59 to 2.91 | 0.64 | 0.48 | 0.984 | Er 60% |
| 9 | 2.61 to 3.11 | 0.84 | 0.48 | 0.982 | Er 55% |
| 10 | 2.83 to 3.28 | 0.87 | 0.40 | 0.980 | Er 44% |
| 11 | 2.95 to 3.54 | 0.45 | 0.52 | 0.978 | As 43% |
| 12 | 3.14 to 3.82 | 0.59 | 0.43 | 0.976 | As 39% |
| 13 | 3.29 to 4.00 | 0.75 | 0.44 | 0.974 | As 38% |
| 14 | 3.37 to 4.07 | 0.77 | 0.37 | 0.973 | As 38% |
| 15 | 3.56 to 4.08 | 0.81 | 0.48 | 0.970 | Er 39% |
| 16 | 3.71 to 4.23 | 1.10 | 0.41 | 0.969 | Er 50% |
| 17 | 3.78 to 4.40 | 0.98 | 0.40 | 0.967 | Er 45% |
| 18 | 3.88 to 4.49 | 0.96 | 0.38 | 0.966 | Er 44% |
| 19 | 3.99 to 4.67 | 0.97 | 0.34 | 0.963 | As 38% |
| 20 | 4.11 to 4.79 | 0.79 | 0.28 | 0.960 | As 44% |
| 21 | 4.25 to 4.85 | 0.79 | 0.28 | 0.957 | As 42% |
| 22 | 4.41 to 4.91 | 0.79 | 0.19 | 0.955 | As 39% |
| 23 | 4.58 to 5.06 | 0.76 | 0.21 | 0.952 | As 45% |
| 24 | 4.78 to 5.11 | 0.76 | 0.19 | 0.949 | As 48% |
| 25 | 4.89 to 5.45 | 0.73 | 0.19 | 0.946 | As 56% |
| 26 | 5.00 to 5.56 | 0.74 | 0.23 | 0.944 | As 54% |
| 27 | 5.17 to 5.62 | 0.79 | 0.17 | 0.940 | As 54% |
| 28 | 5.18 to 5.68 | 0.78 | 0.17 | 0.938 | As 57% |
| 29 | 5.35 to 5.86 | 0.67 | 0.10 | 0.935 | As 70% |
| 30 | 5.45 to 6.05 | 0.76 | 0.18 | 0.933 | As 67% |
| 31 | 5.94 to 6.16 | 0.86 | 0.15 | 0.925 | As 79% |
| 32 | 6.12 to 6.30 | 1.02 | 0.15 | 0.922 | As 81% |
| 33 | 6.22 to 7.17 | 1.01 | 0.14 | 0.911 | As 49% |
| 34 | 6.33 to 7.23 | 1.14 | 0.15 | 0.906 | O 52% |
| 35 | 6.73 to 7.38 | 1.06 | 0.12 | 0.899 | O 63% |
| 36 | 6.92 to 7.66 | 0.87 | 0.13 | 0.892 | O 60% |
| 37 | 6.93 to 7.90 | 0.89 | 0.11 | 0.888 | O 55% |
| 38 | 7.70 to 8.03 | 0.75 | 0.12 | 0.879 | O 73% |
| 39 | 7.88 to 8.18 | 0.86 | 0.12 | 0.875 | O 71% |
| 40 | 7.94 to 8.30 | 0.87 | 0.10 | 0.872 | O 70% |
| 41 | 7.98 to 8.41 | 0.79 | 0.11 | 0.865 | O 79% |
| 42 | 8.25 to 8.51 | 0.74 | 0.07 | 0.862 | O 79% |
| 43 | 8.27 to 8.57 | 0.65 | 0.12 | 0.860 | O 83% |
| 44 | 8.47 to 8.68 | 0.70 | 0.17 | 0.856 | O 80% |
| 45 | 8.54 to 8.81 | 0.79 | 0.13 | 0.854 | O 75% |
| 46 | 8.60 to 8.85 | 0.65 | 0.14 | 0.852 | O 81% |
| 47 | 8.64 to 8.99 | 0.66 | 0.13 | 0.849 | O 78% |
| 48 | 8.66 to 9.02 | 0.59 | 0.10 | 0.847 | O 79% |
| 49 | 8.94 to 9.44 | 0.95 | 0.05 | 0.838 | O 64% |
| 50 | 8.95 to 9.54 | 0.94 | 0.10 | 0.833 | O 62% |
| 51 | 9.42 to 9.69 | 0.93 | 0.12 | 0.828 | O 69% |
| 52 | 9.50 to 9.71 | 0.86 | 0.09 | 0.824 | O 70% |
| 53 | 9.56 to 9.83 | 0.96 | 0.11 | 0.822 | O 69% |
| 54 | 9.67 to 9.89 | 0.92 | 0.09 | 0.819 | O 66% |
| 55 | 9.85 to 10.03 | 0.82 | 0.06 | 0.814 | O 75% |
| 56 | 9.95 to 10.43 | 0.86 | 0.06 | 0.808 | O 73% |
| 57 | 10.10 to 10.47 | 0.84 | 0.08 | 0.804 | O 76% |
| 58 | 10.23 to 10.49 | 0.83 | 0.09 | 0.800 | O 75% |
| 59 | 10.42 to 10.58 | 0.90 | 0.14 | 0.795 | O 76% |
| 60 | 10.52 to 10.95 | 0.82 | 0.09 | 0.790 | O 73% |
| 61 | 10.66 to 11.09 | 0.80 | 0.06 | 0.785 | O 79% |
| 62 | 10.76 to 11.25 | 0.78 | 0.05 | 0.781 | O 81% |
| 63 | 10.91 to 11.33 | 0.78 | 0.07 | 0.777 | O 80% |
| 64 | 11.00 to 11.44 | 0.79 | 0.08 | 0.773 | O 82% |
| 65 | 11.07 to 11.46 | 0.69 | 0.09 | 0.771 | O 80% |
| 66 | 11.12 to 11.49 | 0.70 | 0.06 | 0.768 | O 78% |
| 67 | 11.18 to 11.73 | 0.73 | 0.05 | 0.762 | O 77% |
| 68 | 11.29 to 11.84 | 0.72 | 0.04 | 0.758 | O 83% |
| 69 | 11.43 to 12.21 | 0.84 | 0.08 | 0.748 | O 53% |
| 70 | 11.57 to 12.28 | 0.70 | 0.07 | 0.743 | O 58% |
| 71 | 11.61 to 12.37 | 0.75 | 0.07 | 0.740 | O 52% |
| 72 | 11.62 to 12.40 | 0.78 | 0.06 | 0.737 | As 51% |
| 73 | 12.13 to 12.92 | 0.75 | 0.08 | 0.722 | As 51% |
| 74 | 12.14 to 13.09 | 0.72 | 0.07 | 0.719 | As 50% |
| 75 | 12.34 to 13.17 | 0.76 | 0.06 | 0.715 | As 60% |
| 76 | 12.38 to 13.31 | 0.82 | 0.06 | 0.712 | As 68% |
| 77 | 12.67 to 13.43 | 0.70 | 0.08 | 0.702 | O 51% |
| 78 | 12.72 to 13.57 | 0.71 | 0.06 | 0.698 | O 51% |
| 79 | 12.76 to 13.64 | 0.72 | 0.07 | 0.696 | O 52% |
| 80 | 12.79 to 13.76 | 0.75 | 0.09 | 0.691 | O 50% |
| 81 | 13.71 to 14.20 | 0.65 | 0.04 | 0.674 | O 81% |
| 82 | 13.75 to 14.37 | 0.66 | 0.03 | 0.669 | O 75% |
| 83 | 13.87 to 14.54 | 0.71 | 0.25 | 0.663 | O 82% |
| 84 | 13.99 to 14.65 | 0.71 | 0.19 | 0.658 | O 76% |
| 85 | 14.46 to 14.81 | 1.39 | 0.27 | 0.641 | O 95% |
| 86 | 14.80 to 15.31 | 1.56 | 0.08 | 0.634 | O 97% |
| 87 | 14.85 to 15.40 | 1.41 | 0.06 | 0.624 | O 97% |
| 88 | 15.03 to 15.63 | 1.38 | 0.08 | 0.621 | O 96% |
| 89 | 15.60 to 15.81 | 1.38 | 0.09 | 0.607 | O 96% |
| 90 | 15.70 to 16.08 | 1.32 | 0.05 | 0.598 | O 95% |
| 91 | 15.85 to 16.23 | 1.30 | 0.05 | 0.592 | O 96% |
| 92 | 15.90 to 16.49 | 1.34 | 0.05 | 0.584 | O 94% |
| 93 | 16.24 to 16.64 | 1.37 | 0.05 | 0.578 | O 91% |
| 94 | 16.32 to 16.73 | 1.36 | 0.05 | 0.575 | O 90% |
| 95 | 16.53 to 16.85 | 1.37 | 0.07 | 0.570 | O 91% |
| 96 | 16.57 to 16.95 | 1.31 | 0.05 | 0.565 | O 90% |
| 97 | 16.81 to 17.25 | 1.30 | 0.05 | 0.558 | O 90% |
| 98 | 16.91 to 17.46 | 1.33 | 0.06 | 0.549 | O 86% |
| 99 | 17.22 to 17.58 | 1.35 | 0.08 | 0.542 | O 88% |
| 100 | 17.56 to 17.71 | 1.32 | 0.08 | 0.535 | O 89% |
| 101 | 17.63 to 17.83 | 1.34 | 0.06 | 0.533 | O 90% |
| 102 | 17.72 to 17.98 | 1.32 | 0.08 | 0.529 | O 89% |
| 103 | 17.81 to 18.02 | 1.34 | 0.09 | 0.526 | O 85% |
| 104 | 17.92 to 18.21 | 1.14 | 0.06 | 0.521 | O 85% |
| 105 | 18.00 to 18.33 | 1.17 | 0.06 | 0.516 | O 88% |
| 106 | 18.21 to 18.39 | 1.14 | 0.07 | 0.511 | O 92% |
| 107 | 18.32 to 18.48 | 1.16 | 0.06 | 0.509 | O 92% |
| 108 | 18.36 to 18.56 | 1.18 | 0.08 | 0.506 | O 89% |
| 109 | 18.44 to 18.64 | 1.20 | 0.04 | 0.504 | O 89% |
| 110 | 18.49 to 18.84 | 1.24 | 0.02 | 0.499 | O 87% |
| 111 | 18.51 to 18.88 | 1.14 | 0.04 | 0.494 | O 87% |
| 112 | 18.84 to 19.00 | 1.08 | 0.03 | 0.491 | O 93% |
| 113 | 18.85 to 19.29 | 1.09 | 0.02 | 0.487 | O 90% |
| 114 | 19.21 to 19.58 | 0.99 | 0.08 | 0.471 | O 88% |
| 115 | 19.50 to 19.70 | 0.97 | 0.08 | 0.468 | O 87% |
| 116 | 19.57 to 19.79 | 0.99 | 0.07 | 0.464 | O 89% |
| 117 | 19.67 to 19.91 | 0.96 | 0.05 | 0.461 | O 89% |
| 118 | 19.73 to 19.98 | 0.94 | 0.04 | 0.457 | O 88% |
| 119 | 19.93 to 20.12 | 0.97 | 0.03 | 0.453 | O 89% |
| 120 | 19.95 to 20.23 | 0.95 | 0.03 | 0.450 | O 89% |
| 121 | 19.99 to 20.27 | 0.94 | 0.04 | 0.447 | O 88% |
| 122 | 20.04 to 20.40 | 0.94 | 0.03 | 0.444 | O 88% |
| 123 | 20.31 to 20.97 | 0.92 | 0.04 | 0.435 | O 84% |
| 124 | 20.79 to 21.01 | 0.89 | 0.05 | 0.424 | O 87% |
| 125 | 20.92 to 21.28 | 0.83 | 0.07 | 0.418 | O 86% |
| 126 | 21.15 to 21.45 | 0.86 | 0.03 | 0.409 | O 90% |
| 127 | 21.36 to 21.61 | 0.84 | 0.02 | 0.405 | O 88% |
| 128 | 21.40 to 21.73 | 0.84 | 0.03 | 0.402 | O 89% |
| 129 | 21.59 to 22.17 | 0.78 | 0.05 | 0.394 | O 87% |
| 130 | 21.89 to 22.18 | 0.79 | 0.06 | 0.388 | O 88% |
| 131 | 22.00 to 22.26 | 0.80 | 0.06 | 0.384 | O 88% |
| 132 | 22.14 to 22.42 | 0.82 | 0.04 | 0.380 | O 89% |
| 133 | 22.29 to 22.48 | 0.83 | 0.03 | 0.378 | O 91% |
| 134 | 22.34 to 22.55 | 0.82 | 0.03 | 0.375 | O 92% |
| 135 | 22.42 to 22.60 | 0.80 | 0.03 | 0.373 | O 92% |
| 136 | 22.43 to 22.63 | 0.81 | 0.01 | 0.372 | O 93% |
| 137 | 22.49 to 22.87 | 0.72 | 0.03 | 0.367 | O 93% |
| 138 | 22.80 to 22.90 | 0.72 | 0.02 | 0.364 | O 95% |
| 139 | 22.89 to 22.98 | 0.72 | 0.03 | 0.362 | O 98% |
| 140 | 22.90 to 23.00 | 0.74 | 0.03 | 0.361 | O 98% |
| 141 | 22.92 to 23.03 | 0.75 | 0.05 | 0.360 | O 98% |
| 142 | 22.97 to 23.08 | 0.76 | 0.06 | 0.358 | O 96% |
| 143 | 22.99 to 23.12 | 0.74 | 0.07 | 0.358 | O 96% |
| 144 | 23.07 to 23.16 | 0.79 | 0.04 | 0.356 | O 95% |
| 145 | 23.09 to 23.23 | 0.78 | 0.04 | 0.355 | O 96% |
| 146 | 23.17 to 23.26 | 0.75 | 0.02 | 0.354 | O 97% |
| 147 | 23.18 to 23.30 | 0.75 | 0.03 | 0.352 | O 95% |
| 148 | 23.20 to 23.39 | 0.70 | 0.03 | 0.351 | O 96% |
| 149 | 23.32 to 23.45 | 0.74 | 0.06 | 0.349 | O 95% |
| 150 | 23.39 to 23.57 | 0.78 | 0.05 | 0.346 | O 94% |
| 151 | 23.40 to 23.65 | 0.79 | 0.04 | 0.344 | O 91% |
| 152 | 23.58 to 23.75 | 0.79 | 0.05 | 0.341 | O 92% |
| 153 | 23.68 to 23.83 | 0.78 | 0.04 | 0.338 | O 89% |
| 154 | 23.75 to 23.95 | 0.81 | 0.02 | 0.335 | O 89% |
| 155 | 23.98 to 24.33 | 0.90 | 0.02 | 0.329 | O 93% |
| 156 | 24.11 to 24.45 | 0.94 | 0.03 | 0.325 | O 92% |

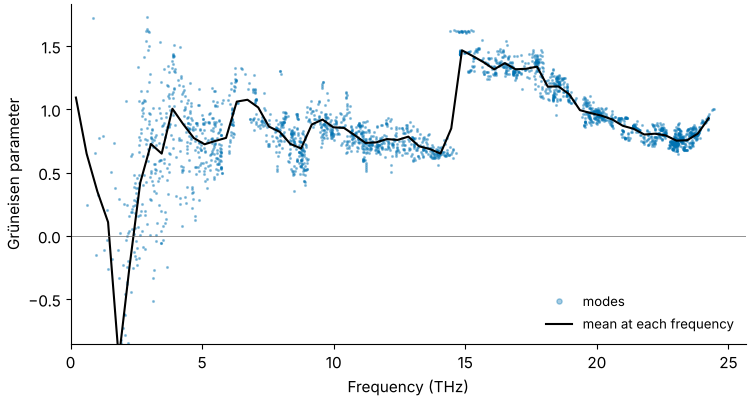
The volume Grüneisen parameters of 2,500 modes of S3 picked at random from the mesh, of which 21 lie outside the plot. A positive one softens as the crystal swells. Modes with a negative one hold 4.2% of the heat capacity at 300 K.

#### Expansion to first order

Warming at a fixed cell builds up a thermal pressure, positive in compression, whose slope with temperature is Σ c·γᵢ/V over the modes, where c is a mode's heat capacity. Letting the cell yield turns that into α = S·Σ c·γ/V. At 300 K, Cv = 2.0139 k per atom and V = 11.308 Å³ per atom, so Cv/V = 2.4588 MPa/K.

| Direction | γ, weighted by heat capacity | Thermal pressure's slope (MPa/K) | α (10⁻⁶/K) |
| --- | --- | --- | --- |
| xx | 0.951 | 2.338 | 4.17 |
| yy | 0.951 | 2.338 | 4.17 |
| zz | 0.527 | 1.297 | 3.98 |
| yz | 0.000 | 0.000 | 0.00 |
| xz | 0.000 | 0.000 | 0.00 |
| xy | 0.000 | 0.000 | 0.00 |

The first three add up to a volume coefficient of 12.3×10⁻⁶/K, and the shears are engineering strains. The tensor's principal values are 4.0, 4.2, 4.2×10⁻⁶/K. Zero-point motion alone swells the static cell by 0.64% in volume. The heat capacity at constant pressure adds T·V·α·C·α, which is 0.0061 k per atom at 300 K.

| T (K) | γ = αBV/Cv | α along a (10⁻⁶/K) | along b | along c | α volume | Volume over the static one (%) | Cp (J/(K mol of atoms)) |
| --- | --- | --- | --- | --- | --- | --- | --- |
| 30 | 0.247 | −0.08 | −0.08 | 0.36 | 0.20 | 0.635 | 0.765 |
| 40 | 0.401 | −0.08 | −0.08 | 0.75 | 0.60 | 0.636 | 1.398 |
| 50 | 0.494 | −0.03 | −0.03 | 1.15 | 1.09 | 0.636 | 2.071 |
| 75 | 0.595 | 0.23 | 0.23 | 1.94 | 2.40 | 0.641 | 3.788 |
| 100 | 0.627 | 0.63 | 0.63 | 2.43 | 3.70 | 0.648 | 5.526 |
| 125 | 0.644 | 1.11 | 1.11 | 2.76 | 4.99 | 0.659 | 7.263 |
| 150 | 0.656 | 1.63 | 1.63 | 3.01 | 6.27 | 0.673 | 8.964 |
| 200 | 0.672 | 2.64 | 2.64 | 3.40 | 8.68 | 0.711 | 12.105 |
| 250 | 0.683 | 3.50 | 3.50 | 3.72 | 10.71 | 0.760 | 14.726 |
| 300 | 0.689 | 4.17 | 4.17 | 3.98 | 12.32 | 0.817 | 16.795 |
| 350 | 0.693 | 4.69 | 4.69 | 4.19 | 13.56 | 0.882 | 18.391 |
| 400 | 0.696 | 5.08 | 5.08 | 4.35 | 14.51 | 0.952 | 19.619 |
| 450 | 0.698 | 5.38 | 5.38 | 4.48 | 15.24 | 1.027 | 20.570 |
| 500 | 0.700 | 5.61 | 5.61 | 4.59 | 15.81 | 1.105 | 21.316 |
| 600 | 0.701 | 5.94 | 5.94 | 4.73 | 16.61 | 1.267 | 22.387 |
| 700 | 0.702 | 6.15 | 6.15 | 4.83 | 17.14 | 1.436 | 23.102 |
| 800 | 0.703 | 6.30 | 6.30 | 4.90 | 17.50 | 1.609 | 23.603 |
| 900 | 0.704 | 6.40 | 6.40 | 4.95 | 17.75 | 1.786 | 23.972 |
| 1000 | 0.704 | 6.48 | 6.48 | 4.98 | 17.94 | 1.964 | 24.253 |

Under 30 K the mesh is too coarse for the few modes that count.

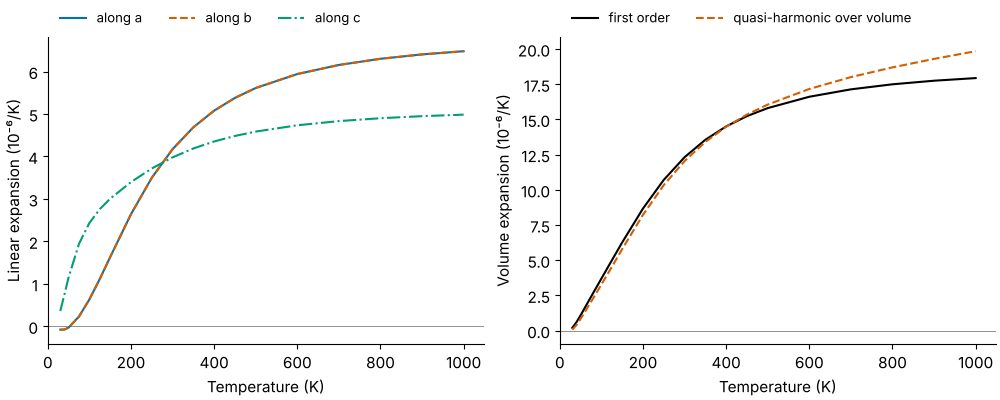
The coefficients of thermal expansion of S3, along the conventional cell's axes to first order (left) and of its volume (right). The quasi-harmonic curve ends where its least free energy leaves the volumes in the fit, or at 1,000 K.

#### The quasi-harmonic approximation over volume

At each of these volumes the cell's shape and the atoms were relaxed in the static potential, and the phonons were calculated again. Energies are in meV per atom, the static one being measured from the static minimum.

| Change (%) | Volume (Å³/atom) | Static energy | Static pressure (GPa) | Lowest mode (THz) | Mean (THz) | Phonons' free energy at 0 K | 300 K | 600 K | 900 K | In the fit |
| --- | --- | --- | --- | --- | --- | --- | --- | --- | --- | --- |
| −3.5 | 10.913 | 6.33 | 5.286 | 0.18 | 13.945 | 86.51 | 66.43 | −2.28 | −105.95 | yes |
| −2.0 | 11.082 | 2.01 | 2.903 | 0.19 | 13.792 | 85.56 | 65.27 | −4.02 | −108.37 | yes |
| −1.0 | 11.195 | 0.49 | 1.413 | 0.20 | 13.690 | 84.93 | 64.48 | −5.23 | −110.07 | yes |
| 0.0 | 11.308 | 0.00 | 0.000 | 0.20 | 13.589 | 84.30 | 63.67 | −6.49 | −111.85 | yes |
| 1.0 | 11.422 | 0.48 | −1.340 | 0.20 | 13.493 | 83.70 | 62.92 | −7.64 | −113.47 | yes |
| 2.0 | 11.535 | 1.87 | −2.612 | 0.21 | 13.403 | 83.15 | 62.25 | −8.66 | −114.89 | yes |
| 3.5 | 11.704 | 5.60 | −4.406 | 0.22 | 13.262 | 82.27 | 61.08 | −10.49 | −117.49 | yes |
| 5.0 | 11.874 | 11.15 | −6.063 | 0.22 | 13.125 | 81.42 | 59.94 | −12.31 | −120.06 | yes |
| 7.0 | 12.100 | 21.16 | −8.083 | 0.22 | 12.950 | 80.33 | 58.47 | −14.64 | −123.38 | yes |
| 9.5 | 12.383 | 37.45 | −10.319 | 0.23 | 12.719 | 78.90 | 56.25 | −18.35 | −128.71 | yes |

The static energy is fitted by a third-order Birch–Murnaghan curve, which gives the calculated pressures within 0.02 GPa, and the phonons' free energy by a parabola, which misses it at 300 K by at most 0.137 meV per atom. Their sum F is least at the equilibrium volume. There B = V·∂²F/∂V², α = (∂s/∂V)/B with s the entropy, and Cp = Cv + T·V·B·α².

| T (K) | Volume (Å³/atom) | B (GPa) | α volume (10⁻⁶/K) | The same to first order | Cp (J/(K mol of atoms)) |
| --- | --- | --- | --- | --- | --- |
| 0 | 11.3794 | 135.1 | 0.0 | 0.0 | 0.000 |
| 50 | 11.3794 | 135.1 | 0.8 | 1.1 | 2.074 |
| 75 | 11.3798 | 134.9 | 2.0 | 2.4 | 3.799 |
| 100 | 11.3805 | 134.7 | 3.3 | 3.7 | 5.546 |
| 125 | 11.3816 | 134.5 | 4.5 | 5.0 | 7.292 |
| 150 | 11.3831 | 134.3 | 5.8 | 6.3 | 9.002 |
| 200 | 11.3871 | 133.7 | 8.2 | 8.7 | 12.154 |
| 250 | 11.3926 | 133.1 | 10.3 | 10.7 | 14.778 |
| 300 | 11.3989 | 132.4 | 12.0 | 12.3 | 16.843 |
| 350 | 11.4062 | 131.7 | 13.4 | 13.6 | 18.433 |
| 400 | 11.4143 | 131.0 | 14.5 | 14.5 | 19.654 |
| 450 | 11.4228 | 130.2 | 15.3 | 15.2 | 20.598 |
| 500 | 11.4316 | 129.5 | 16.1 | 15.8 | 21.336 |
| 600 | 11.4507 | 128.0 | 17.2 | 16.6 | 22.395 |
| 700 | 11.4709 | 126.4 | 18.0 | 17.1 | 23.100 |
| 800 | 11.4919 | 124.8 | 18.7 | 17.5 | 23.595 |
| 900 | 11.5139 | 123.2 | 19.3 | 17.8 | 23.960 |
| 1000 | 11.5363 | 121.6 | 19.8 | 17.9 | 24.240 |

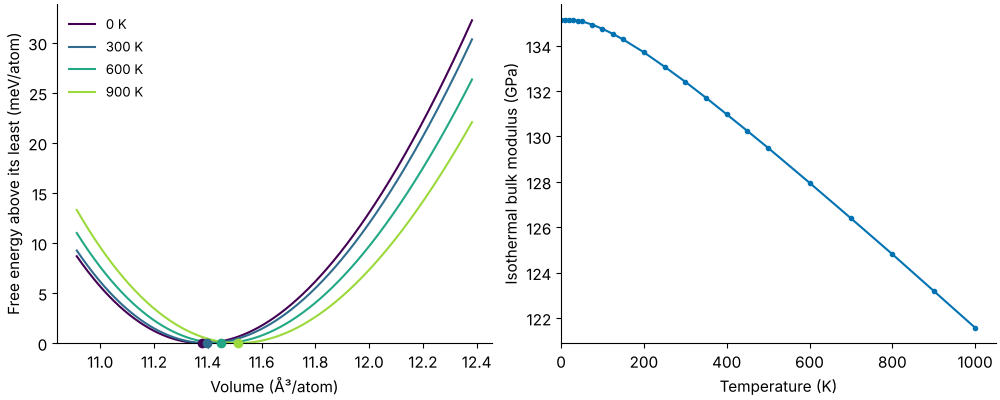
The fitted quasi-harmonic free energy of S3 against volume, each curve measured from its own lowest value, with a dot on each minimum that lies inside the range (left). The bulk modulus is the curvature at the minimum (right).

#### Error bars

The first-order calculation was repeated with a supercell of 1456 atoms, a mesh of 6×6×4 and strains of ±1.0%. Its lowest mode is 0.34 THz. At 300 K the two runs give the following.

| Run | α along a (10⁻⁶/K) | along b | along c | α volume | γ = αBV/Cv | Static B (GPa) | Cp (J/(K mol of atoms)) | Entropy (J/(K mol of atoms)) |
| --- | --- | --- | --- | --- | --- | --- | --- | --- |
| Main | 4.17 | 4.17 | 3.98 | 12.32 | 0.69 | 137.58 | 16.80 | 15.22 |
| Repeated | 4.08 | 4.08 | 3.46 | 11.63 | 0.65 | 137.56 | 16.79 | 15.22 |

The fit over volume was repeated without an outer volume.

| Fit | B (GPa) | α volume (10⁻⁶/K) |
| --- | --- | --- |
| All volumes | 132.41 | 12.05 |
| Without the smallest | 132.01 | 11.71 |
| Without the largest | 133.81 | 11.96 |

The potential was tested against r²SCAN+rVV10 in a cell of 52 atoms of S3, at rest and with every atom moved at random by about 0.06 Å along each axis, one way and then the opposite way. The part of the forces that changes sign is harmonic, and the part that keeps its sign is anharmonic.

| Part | DFT's rms force (eV/Å) | The potential's over DFT's, by least squares | Rms miss |
| --- | --- | --- | --- |
| Harmonic | 1.7724 | 1.03 | 4% |
| Anharmonic | 0.3686 | 1.07 | 8% |

Scaling each set of constants to match DFT gives a further row. The expansion goes as the cubic constants over the square of the harmonic ones, γ as their plain ratio, B as the harmonic ones, and the entropy as −1.5R times their logarithm.

| Value | Source | Arithmetic | Change |
| --- | --- | --- | --- |
| Volume expansion, first order (10⁻⁶/K) | supercell, mesh and strain | 11.63 − 12.32 | −0.69 |
| Volume expansion, first order (10⁻⁶/K) | the two theories | 12.05 − 12.32 | −0.27 |
| Volume expansion, first order (10⁻⁶/K) | the potential against DFT | 12.32 × (1.03²/1.07 − 1) | −0.10 |
| Volume expansion, quasi-harmonic over volume (10⁻⁶/K) | the two theories | 12.32 − 12.05 | 0.27 |
| Volume expansion, quasi-harmonic over volume (10⁻⁶/K) | the fit's range | 11.71 − 12.05 | −0.34 |
| Volume expansion, quasi-harmonic over volume (10⁻⁶/K) | the potential against DFT | 12.05 × (1.03²/1.07 − 1) | −0.10 |
| Grüneisen parameter, αBV/Cv | supercell, mesh and strain | 0.65 − 0.69 | −0.04 |
| Grüneisen parameter, αBV/Cv | the two theories | −0.27 × 0.0560, which is BV/Cv in 10⁶ K | −0.02 |
| Grüneisen parameter, αBV/Cv | the potential against DFT | 0.69 × (1.03/1.07 − 1) | −0.03 |
| Cp (J/(K mol of atoms)) | supercell, mesh and strain | 16.79 − 16.80 | −0.01 |
| Cp (J/(K mol of atoms)) | the expansion's bar | 2 × 0.75/12.32 × 0.05, which is Cp − Cv | 0.01 |
| Vibrational entropy (J/(K mol of atoms)) | supercell, mesh and strain | 15.22 − 15.22 | 0.00 |
| Vibrational entropy (J/(K mol of atoms)) | the potential against DFT | 1.5R × ln 1.03 | 0.37 |
| Static bulk modulus (GPa) | supercell, mesh and strain | 137.56 − 137.58 | −0.02 |
| Static bulk modulus (GPa) | the potential against DFT | 137.58 × (1/1.03 − 1) | −4.01 |
| Bulk modulus, quasi-harmonic over volume (GPa) | the fit's range | 133.81 − 132.41 | 1.40 |
| Bulk modulus, quasi-harmonic over volume (GPa) | the potential against DFT | 132.41 × (1/1.03 − 1) | −3.86 |

A value's bar is the root of the sum of the squares of its changes, and at least one in the last place that is printed.

### The polymorph's values

| At 300 K | Value | Error bar | The bar covers |
| --- | --- | --- | --- |
| Volume expansion, first order (10⁻⁶/K) | 12.3 | ±0.7 | supercell, mesh and strain; the two theories; the potential against DFT |
| Volume expansion, quasi-harmonic over volume (10⁻⁶/K) | 12.0 | ±0.4 | the two theories; the fit's range; the potential against DFT |
| Grüneisen parameter, αBV/Cv | 0.69 | ±0.05 | supercell, mesh and strain; the two theories; the potential against DFT |
| Cp (J/(K mol of atoms)) | 16.80 | ±0.01 | supercell, mesh and strain; the expansion's bar |
| Vibrational entropy (J/(K mol of atoms)) | 15.22 | ±0.37 | supercell, mesh and strain; the potential against DFT |
| Static bulk modulus (GPa) | 137.6 | ±4.0 | supercell, mesh and strain; the potential against DFT |
| Bulk modulus, quasi-harmonic over volume (GPa) | 132.4 | ±4.1 | the fit's range; the potential against DFT |
| Cp (J/(g K)) | 0.407 | ±0.001 | supercell, mesh and strain; the expansion's bar |
| Debye temperature of the hot limit, from the mean square frequency (K) | 944 | not calculated | nothing |

The linear expansion of S3 at 300 K, to first order and in 10⁻⁶/K, is:

| Run | Along a | Along b | Along c | Least principal value | Middle | Greatest |
| --- | --- | --- | --- | --- | --- | --- |
| Main | 4.2 | 4.2 | 4.0 | 4.0 | 4.2 | 4.2 |
| Repeated with other settings | 4.1 | 4.1 | 3.5 | 3.5 | 4.1 | 4.1 |

No bar covers anharmonicity beyond the quasi-harmonic level or the functional's error. The test against DFT enters only as overall ratios of the forces in a fixed cell, and strains nothing, so the potential's error can be far over these bars, most of all in the bulk modulus. The two runs' linear values differ by over half of their range, so the anisotropy isn't resolved. No separate long-range electric term is added to the phonons, so the splitting of longitudinal from transverse optical modes is missing at Γ and rough near it. Values above room temperature assume that the phase survives.

## Thermal conductivity of the lattice of polymorph S3

The phonons here are calculated in the learned interatomic potential that was used for the structure search.

Phonons carry heat in two ways. Each mode travels as a particle until it is scattered, which gives κ = Σ c·v·v·τ/V from its heat capacity c, group velocity v and lifetime τ. Where branches lie closer together than their widths, heat also passes between them like a wave. That second part, the coherence, comes from the terms of the Green–Kubo formula that join two different branches at one wave vector, each weighted by a Lorentzian of their difference in frequency with the sum of their widths. It is negligible in simple crystals, but its share grows with temperature, and it can dominate in large or soft cells. Both need the modes' widths, and so the cubic part of the energy.

### Polymorph S3

The structure (52 atoms in the primitive cell) is at rest in the potential, and its harmonic constants come from a supercell of 3380 atoms.

#### How anharmonic it is

Six supercells were drawn at each temperature from the harmonic phonons' own distribution of displacements, with zero-point motion and without modes under 0.3 THz. The measure is the rms of the force that the harmonic constants miss, over the rms of the whole force. The test's supercell is smaller than the phonons', and has harmonic constants of its own. Perturbation theory is taken here to be rough where that passes 0.4.

| T (K) | All atoms | O | As | Er |
| --- | --- | --- | --- | --- |
| 100 | 0.164 | 0.160 | 0.170 | 0.165 |
| 300 | 0.184 | 0.179 | 0.188 | 0.225 |
| 600 | 0.243 | 0.236 | 0.246 | 0.300 |

#### Third-order force constants

Each atom of the primitive cell was moved by ±0.03 Å along each axis, together with each atom within 4.99 Å of it, in a supercell of 208 atoms. That took 88,488 supercells. From the force F on a third atom, Φ = −[F(+,+) − F(+,−) − F(−,+) + F(−,−)]/(4h²), where h is the step. The constants were kept for the 54,754 ordered sets of three atoms, the first in the primitive cell, that all lie within that range of one another. They should not depend on the order of the three, and averaging over the orders changed them by 0.80%. They should also sum to zero over any one atom, since moving the whole crystal costs nothing. The cut-off breaks that rule slightly, and restoring it changed them by 0.93%.

#### Widths

A mode decays into two others, or merges with one, at a rate given by the golden rule, and its width is that rate over 2π. The sum runs over a mesh of 75 wave vectors, of which 12 are distinct, with tetrahedra for the conservation of energy. Natural isotopes add a width that doesn't depend on temperature. Widths here are full widths in THz, and a lifetime is τ = 1/(2π × width). These are the optical modes at Γ. The rule fails for a mode that is wider than its frequency, and overstates the isotopes' width in a flat branch. Modes within 0.005 THz, as those are that symmetry makes equal, share their mean width. No separate long-range electric term is added to the phonons, so the splitting of longitudinal from transverse optical modes is missing at Γ and rough near it.

| Mode | THz | Width at 100 K | 300 K | 600 K | From isotopes | Lifetime at 300 K (ps) |
| --- | --- | --- | --- | --- | --- | --- |
| 4 | 2.15 | 0.0058 | 0.0256 | 0.0560 | 0.0001 | 6.20 |
| 5 | 2.15 | 0.0063 | 0.0270 | 0.0586 | 0.0001 | 5.88 |
| 6 | 2.46 | 0.0055 | 0.0265 | 0.0594 | 0.0003 | 5.94 |
| 7 | 2.46 | 0.0055 | 0.0265 | 0.0594 | 0.0003 | 5.94 |
| 8 | 2.58 | 0.0063 | 0.0258 | 0.0547 | 0.0000 | 6.16 |
| 9 | 2.58 | 0.0063 | 0.0258 | 0.0547 | 0.0000 | 6.16 |
| 10 | 2.91 | 0.0073 | 0.0311 | 0.0660 | 0.0003 | 5.07 |
| 11 | 2.91 | 0.0053 | 0.0233 | 0.0500 | 0.0003 | 6.73 |
| 12 | 3.80 | 0.0093 | 0.0405 | 0.0886 | 0.0003 | 3.91 |
| 13 | 3.80 | 0.0093 | 0.0405 | 0.0886 | 0.0003 | 3.91 |
| 14 | 4.06 | 0.0084 | 0.0343 | 0.0724 | 0.0007 | 4.55 |
| 15 | 4.09 | 0.0053 | 0.0234 | 0.0510 | 0.0002 | 6.76 |
| 16 | 4.19 | 0.0079 | 0.0315 | 0.0671 | 0.0008 | 4.93 |
| 17 | 4.43 | 0.0086 | 0.0417 | 0.0946 | 0.0000 | 3.82 |
| 18 | 4.43 | 0.0086 | 0.0417 | 0.0946 | 0.0000 | 3.82 |
| 19 | 4.70 | 0.0119 | 0.0503 | 0.1064 | 0.0002 | 3.16 |
| 20 | 4.79 | 0.0227 | 0.0766 | 0.1619 | 0.0000 | 2.08 |
| 21 | 4.79 | 0.0227 | 0.0766 | 0.1619 | 0.0000 | 2.08 |
| 22 | 4.83 | 0.0082 | 0.0382 | 0.0861 | 0.0000 | 4.16 |
| 23 | 4.83 | 0.0082 | 0.0382 | 0.0861 | 0.0000 | 4.16 |
| 24 | 4.89 | 0.0021 | 0.0181 | 0.0453 | 0.0000 | 8.79 |
| 25 | 5.03 | 0.0011 | 0.0095 | 0.0247 | 0.0000 | 16.8 |
| 26 | 5.09 | 0.0030 | 0.0284 | 0.0729 | 0.0000 | 5.59 |
| 27 | 5.15 | 0.0038 | 0.0306 | 0.0773 | 0.0000 | 5.20 |
| 28 | 5.19 | 0.0098 | 0.0436 | 0.0977 | 0.0000 | 3.65 |
| 29 | 5.19 | 0.0098 | 0.0436 | 0.0977 | 0.0000 | 3.65 |
| 30 | 5.48 | 0.0179 | 0.0648 | 0.1360 | 0.0003 | 2.45 |
| 31 | 6.00 | 0.0054 | 0.0499 | 0.1306 | 0.0000 | 3.19 |
| 32 | 6.20 | 0.0048 | 0.0543 | 0.1511 | 0.0000 | 2.93 |
| 33 | 7.23 | 0.0144 | 0.0829 | 0.2105 | 0.0002 | 1.91 |
| 34 | 7.24 | 0.0131 | 0.0656 | 0.1520 | 0.0001 | 2.42 |
| 35 | 7.24 | 0.0131 | 0.0656 | 0.1520 | 0.0001 | 2.42 |
| 36 | 7.26 | 0.0160 | 0.0877 | 0.2161 | 0.0002 | 1.81 |
| 37 | 7.26 | 0.0160 | 0.0877 | 0.2161 | 0.0002 | 1.81 |
| 38 | 7.85 | 0.0084 | 0.0367 | 0.0851 | 0.0006 | 4.27 |
| 39 | 7.94 | 0.0380 | 0.1310 | 0.2818 | 0.0002 | 1.21 |
| 40 | 7.94 | 0.0380 | 0.1310 | 0.2818 | 0.0002 | 1.21 |
| 41 | 8.11 | 0.0092 | 0.0388 | 0.0872 | 0.0005 | 4.05 |
| 42 | 8.24 | 0.0219 | 0.0822 | 0.1798 | 0.0001 | 1.93 |
| 43 | 8.24 | 0.0219 | 0.0822 | 0.1798 | 0.0001 | 1.93 |
| 44 | 8.48 | 0.0118 | 0.0428 | 0.0931 | 0.0006 | 3.67 |
| 45 | 8.60 | 0.0208 | 0.0924 | 0.2073 | 0.0017 | 1.69 |
| 46 | 8.60 | 0.0208 | 0.0924 | 0.2073 | 0.0017 | 1.69 |
| 47 | 8.72 | 0.0206 | 0.0750 | 0.1636 | 0.0008 | 2.10 |
| 48 | 8.72 | 0.0226 | 0.0815 | 0.1769 | 0.0009 | 1.93 |
| 49 | 8.95 | 0.0319 | 0.1106 | 0.2371 | 0.0002 | 1.44 |
| 50 | 8.95 | 0.0319 | 0.1106 | 0.2371 | 0.0002 | 1.44 |
| 51 | 9.55 | 0.0236 | 0.0898 | 0.1947 | 0.0008 | 1.76 |
| 52 | 9.56 | 0.0311 | 0.1106 | 0.2373 | 0.0009 | 1.43 |
| 53 | 9.80 | 0.0165 | 0.0827 | 0.1910 | 0.0008 | 1.91 |
| 54 | 9.81 | 0.0165 | 0.0795 | 0.1832 | 0.0003 | 2.00 |
| 55 | 9.85 | 0.0158 | 0.0722 | 0.1649 | 0.0001 | 2.20 |
| 56 | 10.46 | 0.0587 | 0.1817 | 0.3812 | 0.0001 | 0.875 |
| 57 | 10.47 | 0.0196 | 0.0783 | 0.1741 | 0.0014 | 2.00 |
| 58 | 10.47 | 0.0196 | 0.0783 | 0.1741 | 0.0014 | 2.00 |
| 59 | 10.59 | 0.0244 | 0.0905 | 0.1980 | 0.0004 | 1.75 |
| 60 | 10.82 | 0.0153 | 0.0865 | 0.2023 | 0.0005 | 1.83 |
| 61 | 10.82 | 0.0153 | 0.0865 | 0.2023 | 0.0005 | 1.83 |
| 62 | 11.25 | 0.0156 | 0.0850 | 0.1975 | 0.0008 | 1.85 |
| 63 | 11.25 | 0.0156 | 0.0850 | 0.1975 | 0.0008 | 1.85 |
| 64 | 11.28 | 0.0524 | 0.1482 | 0.3054 | 0.0009 | 1.07 |
| 65 | 11.47 | 0.0133 | 0.0685 | 0.1585 | 0.0004 | 2.31 |
| 66 | 11.47 | 0.0133 | 0.0685 | 0.1585 | 0.0004 | 2.31 |
| 67 | 11.65 | 0.0141 | 0.0653 | 0.1484 | 0.0004 | 2.42 |
| 68 | 11.65 | 0.0141 | 0.0653 | 0.1484 | 0.0004 | 2.42 |
| 69 | 11.80 | 0.0261 | 0.0800 | 0.1704 | 0.0004 | 1.98 |
| 70 | 11.94 | 0.0138 | 0.0700 | 0.1611 | 0.0004 | 2.26 |
| 71 | 11.94 | 0.0138 | 0.0700 | 0.1611 | 0.0004 | 2.26 |
| 72 | 12.11 | 0.0286 | 0.0922 | 0.1965 | 0.0006 | 1.72 |
| 73 | 12.12 | 0.0112 | 0.0502 | 0.1141 | 0.0007 | 3.13 |
| 74 | 12.12 | 0.0112 | 0.0502 | 0.1141 | 0.0007 | 3.13 |
| 75 | 12.22 | 0.0351 | 0.1012 | 0.2140 | 0.0008 | 1.56 |
| 76 | 12.36 | 0.0243 | 0.0725 | 0.1542 | 0.0002 | 2.19 |
| 77 | 12.73 | 0.0251 | 0.1012 | 0.2214 | 0.0001 | 1.57 |
| 78 | 12.73 | 0.0251 | 0.1012 | 0.2214 | 0.0001 | 1.57 |
| 79 | 12.78 | 0.0347 | 0.1232 | 0.2645 | 0.0000 | 1.29 |
| 80 | 12.78 | 0.0347 | 0.1232 | 0.2645 | 0.0000 | 1.29 |
| 81 | 14.22 | 0.0332 | 0.0946 | 0.1990 | 0.0005 | 1.67 |
| 82 | 14.39 | 0.0454 | 0.1408 | 0.2999 | 0.0006 | 1.13 |
| 83 | 14.40 | 0.0517 | 0.2545 | 0.5793 | 0.0007 | 0.624 |
| 84 | 14.44 | 0.0489 | 0.1298 | 0.2693 | 0.0004 | 1.22 |
| 85 | 14.47 | 0.0583 | 0.1624 | 0.3381 | 0.0004 | 0.978 |
| 86 | 14.81 | 0.0758 | 0.2669 | 0.5776 | 0.0089 | 0.577 |
| 87 | 14.83 | 0.0790 | 0.2563 | 0.5495 | 0.0016 | 0.617 |
| 88 | 15.02 | 0.1529 | 0.4618 | 0.9763 | 0.0011 | 0.344 |
| 89 | 15.68 | 0.0790 | 0.2488 | 0.5297 | 0.0070 | 0.622 |
| 90 | 15.68 | 0.0790 | 0.2488 | 0.5297 | 0.0070 | 0.622 |
| 91 | 16.14 | 0.0643 | 0.2176 | 0.4613 | 0.0009 | 0.728 |
| 92 | 16.14 | 0.0643 | 0.2176 | 0.4613 | 0.0009 | 0.728 |
| 93 | 16.17 | 0.0828 | 0.2076 | 0.4214 | 0.0002 | 0.766 |
| 94 | 16.17 | 0.0828 | 0.2076 | 0.4214 | 0.0002 | 0.766 |
| 95 | 16.31 | 0.0821 | 0.2594 | 0.5376 | 0.0039 | 0.605 |
| 96 | 16.55 | 0.0595 | 0.1830 | 0.3767 | 0.0015 | 0.863 |
| 97 | 17.01 | 0.0713 | 0.1772 | 0.3542 | 0.0007 | 0.894 |
| 98 | 17.01 | 0.0713 | 0.1772 | 0.3542 | 0.0007 | 0.894 |
| 99 | 17.57 | 0.0613 | 0.2091 | 0.4439 | 0.0001 | 0.760 |
| 100 | 17.57 | 0.0613 | 0.2091 | 0.4439 | 0.0001 | 0.760 |
| 101 | 17.82 | 0.1116 | 0.2783 | 0.5589 | 0.0015 | 0.569 |
| 102 | 17.87 | 0.0839 | 0.2357 | 0.4850 | 0.0027 | 0.667 |
| 103 | 18.02 | 0.1227 | 0.2633 | 0.5066 | 0.0019 | 0.600 |
| 104 | 18.03 | 0.1093 | 0.2417 | 0.4694 | 0.0019 | 0.653 |
| 105 | 18.27 | 0.0630 | 0.1573 | 0.3157 | 0.0018 | 1.00 |
| 106 | 18.27 | 0.0630 | 0.1573 | 0.3157 | 0.0018 | 1.00 |
| 107 | 18.32 | 0.1187 | 0.2603 | 0.5038 | 0.0013 | 0.608 |
| 108 | 18.33 | 0.1548 | 0.3245 | 0.6221 | 0.0015 | 0.488 |
| 109 | 18.40 | 0.1165 | 0.2330 | 0.4429 | 0.0005 | 0.682 |
| 110 | 18.51 | 0.0748 | 0.1901 | 0.3807 | 0.0110 | 0.791 |
| 111 | 18.51 | 0.0748 | 0.1901 | 0.3807 | 0.0110 | 0.791 |
| 112 | 18.84 | 0.0909 | 0.2130 | 0.4173 | 0.0019 | 0.740 |
| 113 | 18.84 | 0.0909 | 0.2130 | 0.4173 | 0.0019 | 0.740 |
| 114 | 19.22 | 0.1930 | 0.3601 | 0.6720 | 0.0000 | 0.442 |
| 115 | 19.57 | 0.0977 | 0.2058 | 0.3953 | 0.0054 | 0.754 |
| 116 | 19.57 | 0.0977 | 0.2058 | 0.3953 | 0.0054 | 0.754 |
| 117 | 19.80 | 0.1649 | 0.3231 | 0.6089 | 0.0009 | 0.491 |
| 118 | 19.80 | 0.1649 | 0.3231 | 0.6089 | 0.0009 | 0.491 |
| 119 | 19.91 | 0.1199 | 0.2421 | 0.4592 | 0.0013 | 0.654 |
| 120 | 19.91 | 0.1199 | 0.2421 | 0.4592 | 0.0013 | 0.654 |
| 121 | 20.00 | 0.1214 | 0.2428 | 0.4592 | 0.0013 | 0.652 |
| 122 | 20.00 | 0.1214 | 0.2428 | 0.4592 | 0.0013 | 0.652 |
| 123 | 20.03 | 0.2588 | 0.5076 | 0.9502 | 0.0025 | 0.312 |
| 124 | 21.02 | 0.1391 | 0.2681 | 0.4996 | 0.0009 | 0.591 |
| 125 | 21.20 | 0.0652 | 0.1516 | 0.2941 | 0.0007 | 1.05 |
| 126 | 21.38 | 0.1374 | 0.2659 | 0.4943 | 0.0060 | 0.585 |
| 127 | 21.39 | 0.0767 | 0.1528 | 0.2868 | 0.0177 | 0.934 |
| 128 | 21.53 | 0.1561 | 0.2904 | 0.5349 | 0.0050 | 0.539 |
| 129 | 21.53 | 0.1561 | 0.2904 | 0.5349 | 0.0050 | 0.539 |
| 130 | 22.15 | 0.1436 | 0.2508 | 0.4522 | 0.0036 | 0.626 |
| 131 | 22.15 | 0.1436 | 0.2508 | 0.4522 | 0.0036 | 0.626 |
| 132 | 22.26 | 0.1287 | 0.2255 | 0.4064 | 0.0023 | 0.699 |
| 133 | 22.38 | 0.3907 | 0.6159 | 1.0822 | 0.0034 | 0.257 |
| 134 | 22.38 | 0.3907 | 0.6159 | 1.0822 | 0.0034 | 0.257 |
| 135 | 22.40 | 0.1146 | 0.1877 | 0.3330 | 0.0122 | 0.796 |
| 136 | 22.40 | 0.1146 | 0.1877 | 0.3330 | 0.0122 | 0.796 |
| 137 | 22.49 | 0.0943 | 0.1646 | 0.2962 | 0.0107 | 0.908 |
| 138 | 22.85 | 0.1024 | 0.1663 | 0.2937 | 0.0098 | 0.904 |
| 139 | 22.90 | 0.1535 | 0.2487 | 0.4391 | 0.0013 | 0.637 |
| 140 | 22.90 | 0.1535 | 0.2487 | 0.4391 | 0.0013 | 0.637 |
| 141 | 22.90 | 0.1535 | 0.2487 | 0.4391 | 0.0013 | 0.637 |
| 142 | 22.99 | 0.1395 | 0.2302 | 0.4080 | 0.0435 | 0.582 |
| 143 | 22.99 | 0.1395 | 0.2302 | 0.4080 | 0.0435 | 0.582 |
| 144 | 23.11 | 0.0877 | 0.1459 | 0.2590 | 0.0145 | 0.992 |
| 145 | 23.11 | 0.0877 | 0.1459 | 0.2590 | 0.0145 | 0.992 |
| 146 | 23.17 | 0.1899 | 0.3069 | 0.5408 | 0.0124 | 0.499 |
| 147 | 23.17 | 0.1899 | 0.3069 | 0.5408 | 0.0124 | 0.499 |
| 148 | 23.26 | 0.1333 | 0.2213 | 0.3924 | 0.0062 | 0.700 |
| 149 | 23.29 | 0.1918 | 0.3062 | 0.5378 | 0.0045 | 0.512 |
| 150 | 23.43 | 0.1120 | 0.1903 | 0.3393 | 0.0039 | 0.819 |
| 151 | 23.43 | 0.1120 | 0.1903 | 0.3393 | 0.0039 | 0.819 |
| 152 | 23.75 | 0.1665 | 0.2853 | 0.5091 | 0.0070 | 0.544 |
| 153 | 23.75 | 0.1665 | 0.2853 | 0.5091 | 0.0070 | 0.544 |
| 154 | 23.77 | 0.1051 | 0.1770 | 0.3146 | 0.0094 | 0.854 |
| 155 | 23.99 | 0.1715 | 0.2858 | 0.5061 | 0.0010 | 0.555 |
| 156 | 24.46 | 0.1904 | 0.2984 | 0.5200 | 0.0000 | 0.533 |

Over the whole mesh at 300 K, with the branches numbered by frequency and the means weighted by heat capacity:

| Branch | Mean THz | Heat capacity (kJ/(m³ K)) | Mean speed (km/s) | Mean width (THz) | Particle conductivity (mW/(m K)) |
| --- | --- | --- | --- | --- | --- |
| 1 | 1.56 | 23.0 | 2.073 | 0.0143 | 704.4 |
| 2 | 1.75 | 23.0 | 1.781 | 0.0160 | 1026.3 |
| 3 | 2.00 | 23.0 | 1.483 | 0.0167 | 529.5 |
| 4 | 2.10 | 23.3 | 0.968 | 0.0192 | 114.5 |
| 5 | 2.29 | 23.2 | 0.783 | 0.0215 | 59.9 |
| 6 | 2.45 | 23.2 | 0.855 | 0.0224 | 51.4 |
| 7 | 2.61 | 23.1 | 1.242 | 0.0204 | 235.1 |
| 8 | 2.74 | 23.1 | 0.826 | 0.0232 | 43.6 |
| 9 | 2.90 | 23.1 | 0.908 | 0.0198 | 82.4 |
| 10 | 3.09 | 23.0 | 0.848 | 0.0225 | 62.2 |
| 11 | 3.24 | 23.0 | 1.097 | 0.0191 | 148.6 |
| 12 | 3.40 | 22.9 | 1.132 | 0.0236 | 130.1 |
| 13 | 3.51 | 22.9 | 1.282 | 0.0268 | 114.7 |
| 14 | 3.61 | 22.8 | 1.152 | 0.0294 | 73.1 |
| 15 | 3.75 | 22.8 | 0.978 | 0.0328 | 64.5 |
| 16 | 3.87 | 22.7 | 0.817 | 0.0311 | 65.5 |
| 17 | 3.96 | 22.7 | 0.968 | 0.0337 | 85.6 |
| 18 | 4.06 | 22.7 | 0.869 | 0.0346 | 54.5 |
| 19 | 4.26 | 22.6 | 0.994 | 0.0422 | 39.4 |
| 20 | 4.39 | 22.5 | 1.082 | 0.0407 | 51.4 |
| 21 | 4.53 | 22.5 | 1.025 | 0.0411 | 50.8 |
| 22 | 4.62 | 22.4 | 0.613 | 0.0456 | 22.9 |
| 23 | 4.83 | 22.3 | 1.367 | 0.0478 | 93.3 |
| 24 | 4.96 | 22.3 | 1.010 | 0.0463 | 34.5 |
| 25 | 5.11 | 22.2 | 0.887 | 0.0478 | 23.4 |
| 26 | 5.23 | 22.2 | 0.609 | 0.0555 | 15.3 |
| 27 | 5.38 | 22.1 | 1.019 | 0.0527 | 24.9 |
| 28 | 5.46 | 22.0 | 0.675 | 0.0560 | 11.9 |
| 29 | 5.63 | 22.0 | 0.620 | 0.0621 | 10.8 |
| 30 | 5.74 | 21.9 | 0.790 | 0.0554 | 24.6 |
| 31 | 6.09 | 21.7 | 0.458 | 0.0729 | 8.8 |
| 32 | 6.19 | 21.7 | 0.323 | 0.0741 | 3.5 |
| 33 | 6.64 | 21.4 | 1.544 | 0.0822 | 63.5 |
| 34 | 6.80 | 21.3 | 1.332 | 0.0789 | 49.1 |
| 35 | 7.13 | 21.1 | 0.723 | 0.0980 | 11.9 |
| 36 | 7.36 | 20.9 | 1.631 | 0.0798 | 50.4 |
| 37 | 7.50 | 20.9 | 2.057 | 0.0751 | 117.7 |
| 38 | 7.84 | 20.6 | 0.705 | 0.0671 | 11.5 |
| 39 | 7.99 | 20.5 | 0.603 | 0.0740 | 6.8 |
| 40 | 8.11 | 20.4 | 0.592 | 0.0826 | 6.5 |
| 41 | 8.30 | 20.3 | 0.360 | 0.0728 | 3.7 |
| 42 | 8.41 | 20.2 | 0.338 | 0.0759 | 2.1 |
| 43 | 8.47 | 20.2 | 0.364 | 0.0743 | 2.5 |
| 44 | 8.60 | 20.1 | 0.284 | 0.0759 | 1.9 |
| 45 | 8.67 | 20.0 | 0.438 | 0.0717 | 4.0 |
| 46 | 8.74 | 20.0 | 0.341 | 0.0664 | 2.8 |
| 47 | 8.84 | 19.9 | 0.407 | 0.0696 | 3.1 |
| 48 | 8.90 | 19.9 | 0.517 | 0.0673 | 5.2 |
| 49 | 9.20 | 19.7 | 0.787 | 0.1000 | 7.3 |
| 50 | 9.32 | 19.6 | 0.676 | 0.0805 | 7.1 |
| 51 | 9.51 | 19.4 | 0.417 | 0.0832 | 3.6 |
| 52 | 9.61 | 19.4 | 0.308 | 0.0733 | 2.1 |
| 53 | 9.69 | 19.3 | 0.926 | 0.0844 | 13.1 |
| 54 | 9.78 | 19.2 | 0.429 | 0.0816 | 3.2 |
| 55 | 9.92 | 19.1 | 0.365 | 0.0845 | 2.6 |
| 56 | 10.12 | 19.0 | 0.850 | 0.0953 | 8.6 |
| 57 | 10.24 | 18.9 | 0.661 | 0.0890 | 5.9 |
| 58 | 10.32 | 18.8 | 0.532 | 0.0879 | 4.1 |
| 59 | 10.51 | 18.6 | 0.462 | 0.0863 | 3.3 |
| 60 | 10.63 | 18.6 | 0.910 | 0.0925 | 12.6 |
| 61 | 10.76 | 18.4 | 0.786 | 0.0922 | 11.1 |
| 62 | 10.90 | 18.3 | 0.937 | 0.0789 | 13.7 |
| 63 | 11.01 | 18.2 | 0.564 | 0.0831 | 6.1 |
| 64 | 11.13 | 18.1 | 0.792 | 0.0959 | 7.2 |
| 65 | 11.19 | 18.1 | 0.587 | 0.0829 | 4.9 |
| 66 | 11.27 | 18.0 | 0.645 | 0.0801 | 6.6 |
| 67 | 11.44 | 17.9 | 1.086 | 0.0780 | 16.0 |
| 68 | 11.57 | 17.8 | 1.012 | 0.0805 | 14.4 |
| 69 | 11.85 | 17.5 | 1.151 | 0.0855 | 23.8 |
| 70 | 12.01 | 17.4 | 0.968 | 0.0815 | 17.1 |
| 71 | 12.07 | 17.4 | 1.232 | 0.0970 | 21.2 |
| 72 | 12.15 | 17.3 | 1.469 | 0.0913 | 33.1 |
| 73 | 12.56 | 17.0 | 0.741 | 0.0960 | 6.4 |
| 74 | 12.63 | 16.9 | 1.317 | 0.0940 | 22.3 |
| 75 | 12.75 | 16.8 | 1.188 | 0.1002 | 19.2 |
| 76 | 12.82 | 16.7 | 0.962 | 0.1024 | 10.7 |
| 77 | 13.11 | 16.5 | 1.159 | 0.0977 | 17.3 |
| 78 | 13.20 | 16.4 | 1.489 | 0.0935 | 26.3 |
| 79 | 13.28 | 16.3 | 1.510 | 0.1010 | 24.4 |
| 80 | 13.39 | 16.2 | 1.536 | 0.1035 | 25.6 |
| 81 | 13.88 | 15.8 | 0.583 | 0.1298 | 2.5 |
| 82 | 14.01 | 15.7 | 0.864 | 0.1298 | 5.2 |
| 83 | 14.18 | 15.6 | 1.039 | 0.1203 | 9.1 |
| 84 | 14.31 | 15.4 | 0.950 | 0.1397 | 6.2 |
| 85 | 14.75 | 15.1 | 0.281 | 0.3142 | 1.2 |
| 86 | 14.95 | 14.9 | 0.949 | 0.2566 | 4.5 |
| 87 | 15.21 | 14.7 | 0.747 | 0.2908 | 2.6 |
| 88 | 15.29 | 14.6 | 0.863 | 0.3194 | 2.3 |
| 89 | 15.68 | 14.3 | 0.377 | 0.2641 | 0.6 |
| 90 | 15.93 | 14.0 | 0.768 | 0.2566 | 2.8 |
| 91 | 16.09 | 13.9 | 0.491 | 0.2293 | 1.0 |
| 92 | 16.31 | 13.7 | 0.909 | 0.2317 | 3.9 |
| 93 | 16.43 | 13.6 | 1.028 | 0.2234 | 5.1 |
| 94 | 16.54 | 13.5 | 0.452 | 0.2264 | 0.8 |
| 95 | 16.69 | 13.4 | 0.697 | 0.2783 | 1.6 |
| 96 | 16.83 | 13.3 | 0.658 | 0.2663 | 1.6 |
| 97 | 17.01 | 13.1 | 1.315 | 0.2259 | 6.0 |
| 98 | 17.27 | 12.9 | 1.069 | 0.2335 | 3.6 |
| 99 | 17.45 | 12.7 | 0.814 | 0.2261 | 3.2 |
| 100 | 17.64 | 12.6 | 0.266 | 0.2283 | 0.3 |
| 101 | 17.72 | 12.5 | 0.410 | 0.2248 | 0.8 |
| 102 | 17.83 | 12.4 | 0.438 | 0.2234 | 0.8 |
| 103 | 17.92 | 12.3 | 0.280 | 0.2411 | 0.3 |
| 104 | 18.06 | 12.2 | 0.732 | 0.2368 | 1.7 |
| 105 | 18.20 | 12.1 | 0.763 | 0.2209 | 2.1 |
| 106 | 18.32 | 12.0 | 0.330 | 0.2129 | 0.4 |
| 107 | 18.40 | 11.9 | 0.367 | 0.2163 | 0.5 |
| 108 | 18.48 | 11.9 | 0.270 | 0.2322 | 0.3 |
| 109 | 18.54 | 11.8 | 0.159 | 0.2320 | 0.1 |
| 110 | 18.66 | 11.7 | 0.562 | 0.2493 | 0.9 |
| 111 | 18.82 | 11.6 | 0.176 | 0.2453 | 0.2 |
| 112 | 18.92 | 11.5 | 0.400 | 0.2381 | 0.9 |
| 113 | 19.03 | 11.4 | 0.642 | 0.2335 | 1.4 |
| 114 | 19.50 | 11.0 | 0.649 | 0.2439 | 1.9 |
| 115 | 19.58 | 11.0 | 0.458 | 0.2595 | 0.6 |
| 116 | 19.68 | 10.9 | 0.543 | 0.2457 | 0.8 |
| 117 | 19.78 | 10.8 | 0.571 | 0.2601 | 0.9 |
| 118 | 19.89 | 10.7 | 0.574 | 0.2686 | 1.0 |
| 119 | 20.03 | 10.6 | 0.404 | 0.2798 | 0.4 |
| 120 | 20.11 | 10.6 | 0.474 | 0.2888 | 0.6 |
| 121 | 20.18 | 10.5 | 0.569 | 0.2736 | 0.8 |
| 122 | 20.27 | 10.4 | 0.527 | 0.2861 | 0.6 |
| 123 | 20.58 | 10.2 | 0.866 | 0.2892 | 2.2 |
| 124 | 20.90 | 10.0 | 0.551 | 0.2545 | 0.7 |
| 125 | 21.10 | 9.8 | 0.806 | 0.2063 | 1.8 |
| 126 | 21.38 | 9.6 | 0.365 | 0.2614 | 0.4 |
| 127 | 21.49 | 9.5 | 0.623 | 0.2343 | 1.1 |
| 128 | 21.57 | 9.5 | 0.620 | 0.2012 | 1.5 |
| 129 | 21.88 | 9.2 | 0.758 | 0.2659 | 1.4 |
| 130 | 22.04 | 9.1 | 0.467 | 0.2519 | 0.6 |
| 131 | 22.16 | 9.0 | 0.381 | 0.2809 | 0.3 |
| 132 | 22.31 | 8.9 | 0.420 | 0.2623 | 0.7 |
| 133 | 22.38 | 8.9 | 0.471 | 0.2485 | 0.8 |
| 134 | 22.47 | 8.8 | 0.451 | 0.2757 | 0.5 |
| 135 | 22.54 | 8.8 | 0.332 | 0.2874 | 0.4 |
| 136 | 22.59 | 8.7 | 0.280 | 0.3103 | 0.2 |
| 137 | 22.76 | 8.6 | 0.419 | 0.2626 | 0.9 |
| 138 | 22.86 | 8.5 | 0.194 | 0.2784 | 0.1 |
| 139 | 22.92 | 8.5 | 0.155 | 0.2771 | 0.1 |
| 140 | 22.96 | 8.5 | 0.148 | 0.2880 | 0.0 |
| 141 | 22.98 | 8.5 | 0.132 | 0.2786 | 0.0 |
| 142 | 23.04 | 8.4 | 0.238 | 0.2946 | 0.2 |
| 143 | 23.07 | 8.4 | 0.185 | 0.2684 | 0.1 |
| 144 | 23.10 | 8.4 | 0.232 | 0.2595 | 0.2 |
| 145 | 23.18 | 8.3 | 0.378 | 0.2686 | 1.7 |
| 146 | 23.21 | 8.3 | 0.172 | 0.2959 | 0.1 |
| 147 | 23.25 | 8.3 | 0.217 | 0.2285 | 0.1 |
| 148 | 23.32 | 8.2 | 0.268 | 0.2455 | 0.5 |
| 149 | 23.38 | 8.2 | 0.381 | 0.2622 | 0.3 |
| 150 | 23.49 | 8.1 | 0.497 | 0.2920 | 0.4 |
| 151 | 23.55 | 8.1 | 0.494 | 0.2607 | 0.8 |
| 152 | 23.67 | 8.0 | 0.522 | 0.2523 | 0.6 |
| 153 | 23.77 | 7.9 | 0.376 | 0.2608 | 0.3 |
| 154 | 23.84 | 7.9 | 0.253 | 0.3018 | 0.1 |
| 155 | 24.06 | 7.7 | 0.404 | 0.3260 | 0.4 |
| 156 | 24.24 | 7.6 | 0.425 | 0.2956 | 0.3 |

The heat capacity comes to 2.46 MJ/(m³ K), and the last column to 4.91 W/(m K). The mean mode moves at 0.78 km/s and has a width of 0.13 THz, against a mean spacing between branches of 24.45/156 = 0.16 THz. Weighted by the particle conductivity, the median speed is 2.97 km/s, the median lifetime 10 ps and the median mean free path 24 nm.

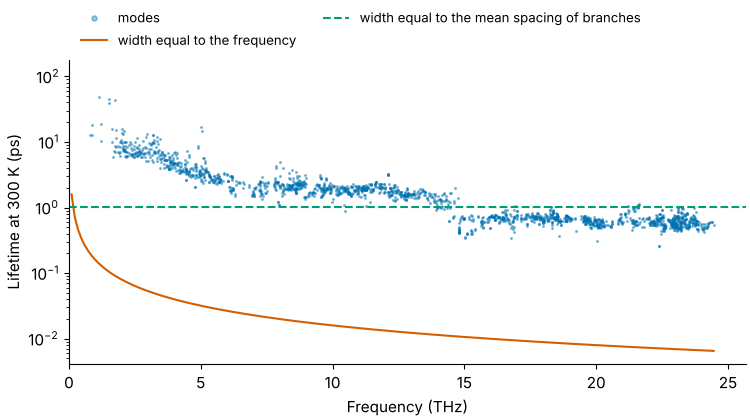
The lifetimes at 300 K of 1,869 modes of S3, picked at random from the mesh's distinct wave vectors. Modes below the dashed line overlap their neighbours, as do some above it where branches crowd. Below the solid line a mode would hardly oscillate, and none of those drawn lies there.

#### The conductivity

Conductivities are in W/(m K). x, y and z are the Cartesian axes in which the conventional cell's unit vectors are a = (1.000, 0.000, 0.000), b = (−0.500, 0.866, 0.000), c = (0.000, 0.000, 1.000).

| T (K) | xx | yy | zz | yz | xz | xy | Mean as particles | Mean between branches | Mean in total | Width ÷ frequency, capped at 100%, mean by heat capacity |
| --- | --- | --- | --- | --- | --- | --- | --- | --- | --- | --- |
| 50 | 37.663 | 37.663 | 43.729 | 0.000 | 0.000 | 0.000 | 39.589 | 0.096 | 39.685 | 0.1% |
| 100 | 17.557 | 17.557 | 15.647 | 0.000 | 0.000 | 0.000 | 16.681 | 0.239 | 16.920 | 0.2% |
| 150 | 11.843 | 11.843 | 9.297 | 0.000 | 0.000 | 0.000 | 10.608 | 0.387 | 10.994 | 0.4% |
| 200 | 9.034 | 9.034 | 6.589 | 0.000 | 0.000 | 0.000 | 7.692 | 0.527 | 8.219 | 0.6% |
| 300 | 6.348 | 6.348 | 4.232 | 0.000 | 0.000 | 0.000 | 4.907 | 0.735 | 5.642 | 1.0% |
| 400 | 5.083 | 5.083 | 3.201 | 0.000 | 0.000 | 0.000 | 3.597 | 0.859 | 4.456 | 1.4% |
| 500 | 4.347 | 4.347 | 2.629 | 0.000 | 0.000 | 0.000 | 2.842 | 0.933 | 3.775 | 1.8% |
| 600 | 3.863 | 3.863 | 2.266 | 0.000 | 0.000 | 0.000 | 2.351 | 0.980 | 3.331 | 2.1% |
| 750 | 3.380 | 3.380 | 1.916 | 0.000 | 0.000 | 0.000 | 1.869 | 1.022 | 2.892 | 2.7% |
| 900 | 3.055 | 3.055 | 1.690 | 0.000 | 0.000 | 0.000 | 1.552 | 1.048 | 2.600 | 3.3% |

At 300 K the principal values are 4.23, 6.35 and 6.35, and the terms between branches give 13% of the mean. From 300 to 600 K the mean goes as T to the power −0.76, where particles with a classical heat capacity would give −1. The value at 50 K hangs on few modes, and is the least sure.

With the heat capacity C, the mean conductivity gives the diffusivity κ/C, which sets how fast a change of temperature spreads, and the effusivity √(κC), which sets how much heat a surface takes up.

| T (K) | κ (W/(m K)) | C (MJ/(m³ K)) | Diffusivity (mm²/s) | Effusivity (W √s/(m² K)) |
| --- | --- | --- | --- | --- |
| 100 | 16.9 | 0.810 | 20.9 | 3700 |
| 300 | 5.64 | 2.46 | 2.30 | 3720 |
| 600 | 3.33 | 3.26 | 1.02 | 3290 |

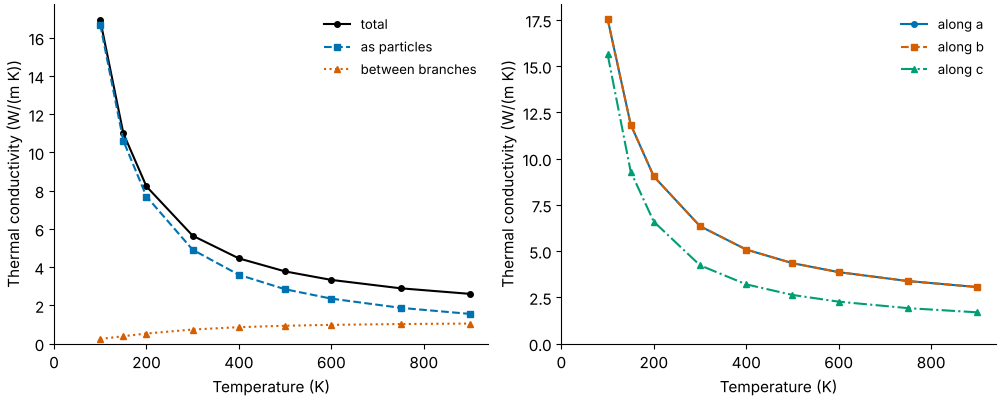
The lattice's thermal conductivity of S3, from the first run (on a mesh, with Lorentzian lines), as the mean over directions with its two parts (left), and in total along the conventional cell's axes (right).

#### Which phonons carry it

| Frequency (THz) | Particle conductivity at 300 K (mW/(m K)) |
| --- | --- |
| 0.00 to 1.22 | 829.6 |
| 1.22 to 2.45 | 1681.4 |
| 2.45 to 3.67 | 805.7 |
| 3.67 to 4.89 | 585.4 |
| 4.89 to 6.12 | 155.7 |
| 6.12 to 7.34 | 231.7 |
| 7.34 to 8.56 | 97.8 |
| 8.56 to 9.78 | 51.7 |
| 9.78 to 11.01 | 60.0 |
| 11.01 to 12.23 | 151.9 |
| 12.23 to 13.45 | 138.9 |
| 13.45 to 14.68 | 39.3 |
| 14.68 to 15.90 | 10.3 |
| 15.90 to 17.12 | 21.5 |
| 17.12 to 18.35 | 14.3 |
| 18.35 to 19.57 | 6.4 |
| 19.57 to 20.79 | 7.2 |
| 20.79 to 22.01 | 7.7 |
| 22.01 to 23.24 | 6.9 |
| 23.24 to 24.46 | 3.8 |

| Mean free path up to (nm) | Share of the particle conductivity |
| --- | --- |
| 0.48 | 0.4% |
| 0.96 | 1.5% |
| 1.9 | 4.9% |
| 3.9 | 13.6% |
| 7.7 | 24.4% |
| 15 | 38.2% |
| 31 | 54.8% |
| 62 | 73.1% |
| 124 | 77.9% |

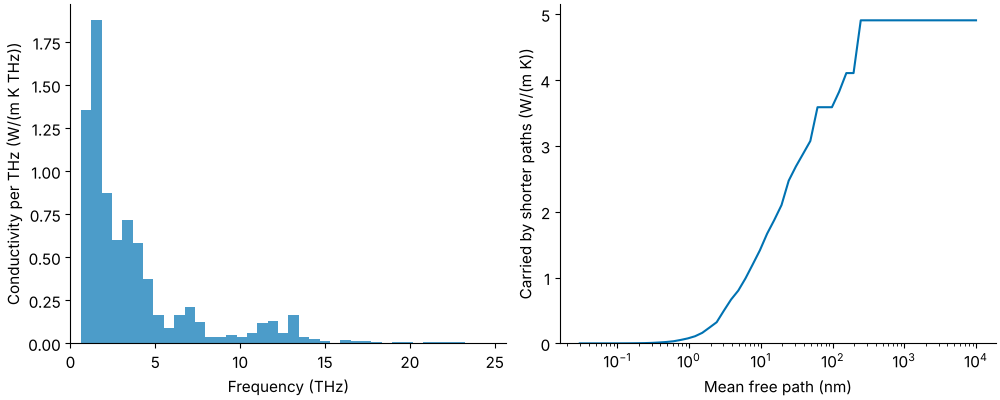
Which phonons of S3 carry the particle part of the conductivity at 300 K, by frequency (left) and accumulated over mean free path (right). Half of it comes from under 2.3 THz, and half from paths shorter than 24 nm.

Walls a distance L apart add a rate of about v/L to each mode. This is the mean conductivity with them, taking the terms between branches as unchanged, beside that of an isotopically pure crystal.

| T (K) | Large crystal | L = 10 nm | L = 30 nm | L = 100 nm | L = 1,000 nm | No isotopes |
| --- | --- | --- | --- | --- | --- | --- |
| 100 | 16.9 | 1.98 | 3.87 | 6.96 | 13.4 | 17.2 |
| 300 | 5.64 | 2.43 | 3.31 | 4.25 | 5.37 | 5.66 |
| 600 | 3.33 | 2.13 | 2.54 | 2.93 | 3.27 | 3.34 |

#### Convergence

At 300 K, as means over directions in W/(m K):

| Run | Wave vectors | Range of the constants (Å) | As particles | Between branches | Total |
| --- | --- | --- | --- | --- | --- |
| Main | 75 | 4.99 | 4.907 | 0.735 | 5.642 |
| Coarser mesh | 27 | 4.99 | 3.656 | 0.852 | 4.507 |
| Coarser mesh and shorter range | 27 | 4.03 | 3.490 | 0.852 | 4.342 |

The bar below also uses the test against r²SCAN+rVV10 that was made for the thermal expansion, in which the potential's harmonic forces were 1.03 times DFT's, and its anharmonic ones 1.07 times.

The runs' differences give an error bar on the mean at 300 K. Where the finer mesh gives more, what a mesh misses is taken to go as its spacing. The particle part goes as the harmonic constants to the power 3.5, over the square of the cubic ones, and the coherence roughly as the root of the harmonic ones. Scaling each set to match DFT's forces gives the last two rows.

| Source | Arithmetic | Change (W/(m K)) |
| --- | --- | --- |
| Mesh, carried on to an endless one | (5.642 − 4.507)/(∛(75/27) − 1) | 2.797 |
| Range of the constants | 4.342 − 4.507 | −0.165 |
| The potential against DFT, in the particle part | 4.907 × (1.07²/1.03^3.5 − 1) | 0.159 |
| The potential against DFT, in the coherence | 0.735 × (1/√1.03 − 1) | −0.011 |

The root of the sum of their squares is 2.806 W/(m K).

A finite mesh misses the longest sound waves, and relaxation times treat collisions that keep the crystal momentum as if they resisted the flow. Both tend to make the value too low, and leaving out four-phonon scattering and defects makes it too high.

### The polymorph's values

At 300 K the mean is 6 ± 3 W/(m K). That bar is the mean's alone, and covers the mesh and the range of the third-order constants, and the potential's difference from DFT. It doesn't cover the harmonic supercell's size, four-phonon scattering, the shift of frequencies with temperature or defects, which may matter more.

At 300 K S3 conducts 6.35, 6.35 and 4.23 W/(m K) along its conventional axes a, b and c. Half of its particle part comes from mean free paths under 24 nm, and grains of 30 nm would bring the mean down to 3.31 W/(m K).

In S3 a coarser mesh changes the value at 300 K by −20%, so it isn't converged to better than that. No separate long-range electric term is added to the phonons, so the splitting of longitudinal from transverse optical modes is missing at Γ and rough near it. The values are for a perfect crystal, and assume that the phase survives at each temperature.



## Inelastic neutron scattering of polymorph S3

The phonons here are calculated in the learned interatomic potential that was used for the structure search.

A neutron that creates a phonon loses that phonon's energy, so the scattering at each momentum transfer Q maps the spectrum. For one mode of angular frequency ω and eigenvector e, the strength is |Σ b·exp(−Q·U·Q/2)·(Q·e)/√m|²·(n + 1)·ħ/(2ω). Σ runs over the primitive cell's N atoms, b is the natural element's coherent scattering length in pymatgen's table, U the atom's mean square displacement, m its mass and n the mode's occupation. The dynamical matrix is taken at Q with the atoms' positions in its phases, so e already holds the phase factor through which the atoms interfere. S(Q, E) is the sum of the strengths in an energy bin, averaged over the directions of Q, and divided by N and by the bin's width. Modes under 0.1 THz are left out.

### Polymorph S3

The phonons are the learned potential's, from a supercell of 3380 atoms. In each of 40 shells of Q, 0.25 1/Å thick, 100 vectors were drawn at random. The table gives S(Q, E) in thousandths of fm² per meV and atom, averaged over ranges of Q in 1/Å. Empty rows are skipped. Below the optical modes the scattering comes from few of the vectors, and is the least sure. Warming fills the low modes, but its thermal factor also weakens every one-phonon line, so the warm spectrum can lie under the cold one at high energies.

| Energy (meV) | 20 K, Q 0 to 2 | 20 K, Q 2 to 4 | 20 K, Q 4 to 6 | 20 K, Q 6 to 8 | 20 K, Q 8 to 10 | 300 K, Q 2 to 10 |
| --- | --- | --- | --- | --- | --- | --- |
| 0.0 to 2.6 | 0.0 | 0.3 | 0.3 | 0.7 | 12.6 | 32.9 |
| 2.6 to 5.3 | 0.3 | 1.5 | 7.3 | 11.6 | 12.3 | 40.5 |
| 5.3 to 7.9 | 0.6 | 6.1 | 21.6 | 38.8 | 64.2 | 112.3 |
| 7.9 to 10.5 | 1.2 | 13.5 | 38.8 | 72.8 | 116.6 | 167.9 |
| 10.5 to 13.1 | 1.2 | 12.3 | 38.1 | 62.3 | 94.7 | 116.7 |
| 13.1 to 15.8 | 1.3 | 15.1 | 39.9 | 74.8 | 97.8 | 110.8 |
| 15.8 to 18.4 | 1.2 | 10.9 | 30.3 | 58.3 | 77.8 | 76.3 |
| 18.4 to 21.0 | 1.1 | 10.3 | 24.8 | 55.8 | 78.6 | 66.1 |
| 21.0 to 23.7 | 0.9 | 9.4 | 25.9 | 48.4 | 63.1 | 53.3 |
| 23.7 to 26.3 | 0.4 | 3.6 | 11.5 | 21.0 | 31.4 | 22.9 |
| 26.3 to 28.9 | 0.5 | 3.4 | 10.5 | 20.3 | 26.3 | 18.8 |
| 28.9 to 31.5 | 0.6 | 7.1 | 16.7 | 30.9 | 44.1 | 29.5 |
| 31.5 to 34.2 | 0.7 | 9.1 | 23.3 | 39.6 | 53.7 | 35.8 |
| 34.2 to 36.8 | 1.1 | 17.0 | 43.0 | 78.3 | 114.8 | 69.6 |
| 36.8 to 39.4 | 0.6 | 7.1 | 18.7 | 34.0 | 48.5 | 29.1 |
| 39.4 to 42.1 | 0.8 | 10.2 | 26.4 | 46.2 | 70.6 | 40.1 |
| 42.1 to 44.7 | 1.0 | 9.2 | 22.8 | 43.3 | 60.6 | 34.8 |
| 44.7 to 47.3 | 1.3 | 10.0 | 26.5 | 47.7 | 74.3 | 39.6 |
| 47.3 to 50.0 | 0.9 | 5.3 | 14.0 | 25.3 | 38.7 | 20.5 |
| 50.0 to 52.6 | 0.8 | 4.2 | 10.9 | 20.9 | 32.6 | 16.6 |
| 52.6 to 55.2 | 0.6 | 4.2 | 11.1 | 19.2 | 31.3 | 15.7 |
| 55.2 to 57.8 | 0.6 | 4.4 | 11.0 | 21.7 | 29.7 | 15.5 |
| 57.8 to 60.5 | 0.6 | 4.1 | 9.3 | 16.5 | 26.8 | 13.1 |
| 60.5 to 63.1 | 0.1 | 5.1 | 11.9 | 19.7 | 30.9 | 16.0 |
| 63.1 to 65.7 | 0.2 | 3.7 | 9.9 | 17.0 | 26.8 | 13.4 |
| 65.7 to 68.4 | 0.3 | 5.4 | 14.3 | 23.6 | 39.0 | 19.1 |
| 68.4 to 71.0 | 0.5 | 5.0 | 13.8 | 22.6 | 37.3 | 18.1 |
| 71.0 to 73.6 | 0.6 | 5.6 | 13.9 | 24.7 | 41.0 | 19.5 |
| 73.6 to 76.2 | 0.8 | 6.9 | 16.7 | 31.4 | 51.9 | 24.2 |
| 76.2 to 78.9 | 1.0 | 6.4 | 16.6 | 30.9 | 50.9 | 23.6 |
| 78.9 to 81.5 | 0.4 | 3.6 | 8.7 | 15.9 | 27.6 | 12.4 |
| 81.5 to 84.1 | 0.9 | 7.1 | 17.0 | 31.5 | 49.3 | 23.4 |
| 84.1 to 86.8 | 0.3 | 2.5 | 5.4 | 10.1 | 15.3 | 7.4 |
| 86.8 to 89.4 | 0.7 | 3.9 | 10.8 | 19.5 | 27.6 | 13.7 |
| 89.4 to 92.0 | 0.6 | 3.4 | 8.6 | 16.5 | 26.4 | 12.0 |
| 92.0 to 94.6 | 1.8 | 5.8 | 16.8 | 30.8 | 49.6 | 22.6 |
| 94.6 to 97.3 | 3.5 | 10.5 | 31.2 | 61.8 | 86.3 | 41.5 |
| 97.3 to 99.9 | 1.2 | 4.8 | 11.4 | 21.2 | 34.4 | 15.7 |
| 99.9 to 102.5 | 0.2 | 1.0 | 2.1 | 3.6 | 7.0 | 3.0 |

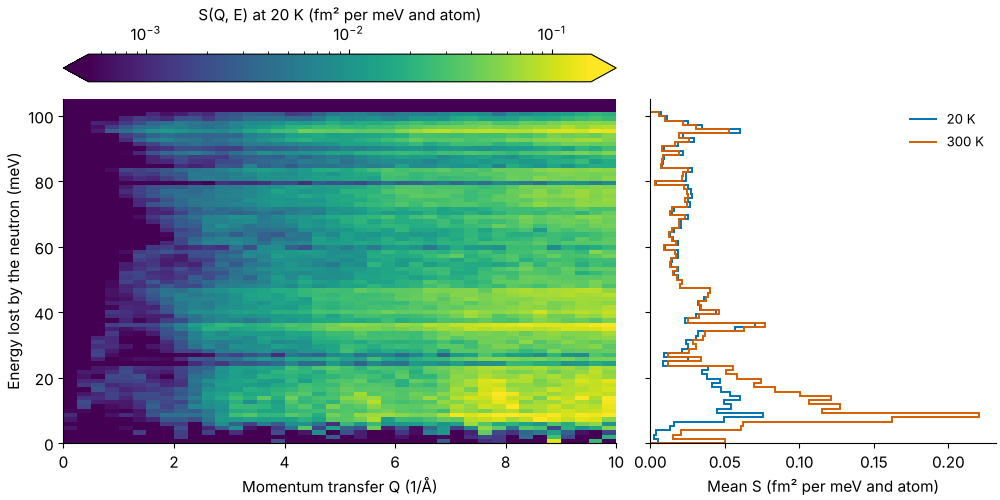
The coherent one-phonon scattering by a powder of S3 at 20 K (left, on a logarithmic scale), and its mean over Q from 2 to 10 1/Å at two temperatures (right). The speckle comes from sampling 100 vectors in each shell of Q.

These are the peaks of the mean spectrum at 20 K. A peak is a bin, 1.31 meV wide, that stands over three combined standard errors above the dip between it and any higher one. The search starts after the first bin that lies wholly above 0.1 THz, and at most the ten highest are listed.

| Energy (meV) | THz | S (fm² per meV and atom) | Standard error of S over ten batches of directions |
| --- | --- | --- | --- |
| 8.5 | 2.07 | 0.0759 | ±0.0032 |
| 13.8 | 3.34 | 0.0603 | ±0.0028 |
| 23.0 | 5.56 | 0.0390 | ±0.0013 |
| 36.1 | 8.74 | 0.0699 | ±0.0012 |
| 40.1 | 9.69 | 0.0437 | ±0.0010 |
| 46.7 | 11.28 | 0.0403 | ±0.0009 |
| 75.6 | 18.28 | 0.0280 | ±0.0005 |
| 83.5 | 20.18 | 0.0283 | ±0.0005 |
| 92.7 | 22.41 | 0.0293 | ±0.0009 |
| 95.3 | 23.04 | 0.0600 | ±0.0009 |

### Limits

The bars cover the sampling alone. Incoherent scattering, absorption, scattering by several phonons and the modes' widths are left out, as is which Q and E an instrument can reach. No separate long-range electric term is added to the phonons, so the splitting of longitudinal from transverse optical modes is missing at Γ and rough near it.

## Powder patterns and thermal motion of polymorph S3

DFT here is VASP in r²SCAN+rVV10.

The phonons here are calculated in the learned interatomic potential that was used for the structure search.

A powder pattern is how a laboratory would recognise the phase. The lines' places follow from the cell by Bragg's law, λ = 2d sin θ, and their strengths from the structure factor F = Σ f·exp(−2π² g·U·g)·exp(2πi g·r), summed over the atoms. Here g is the reciprocal vector of length 1/d, r an atom's place, U its tensor of mean square displacements, and f its scattering strength. For X-rays f starts at the atomic number and falls with sin θ/λ, and for neutrons it's a fixed length, which doesn't grow with the atomic number. Both come from standard tables for neutral, natural atoms. The wavelength is set to λ = 1.5406 Å (copper Kα₁) throughout.

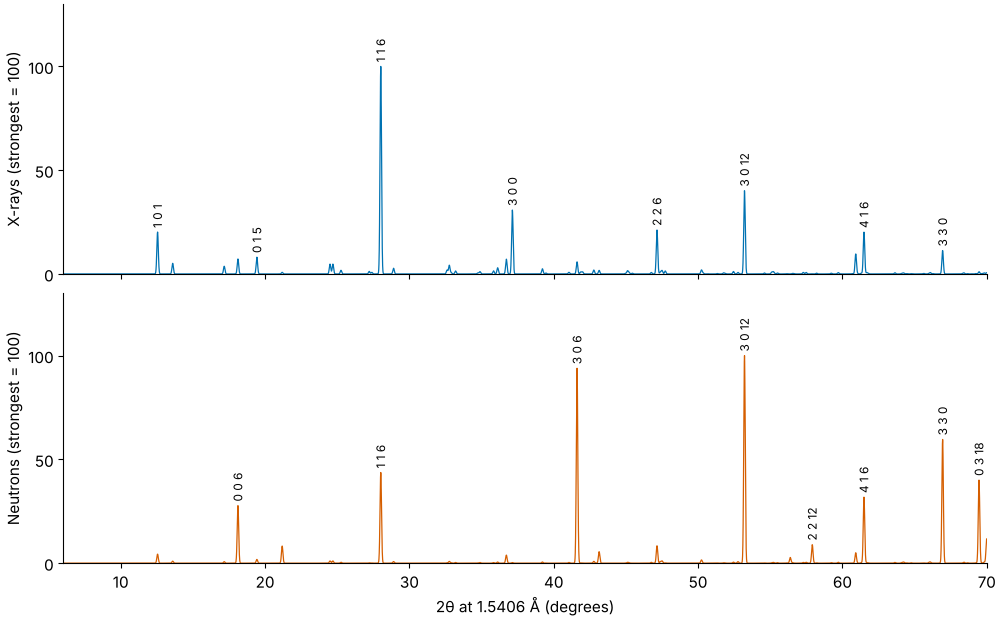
The calculated powder pattern of S3, for X-rays (top) and neutrons (bottom). Lines are given a full width of 0.12°, and some strong peaks are labelled, in the conventional cell of S3, by the reflection that adds the most at their top.

### Polymorph S3

DFT's static cell, in R-3m, has a = 8.355, b = 8.355 and c = 29.290 Å, with α = 90.0°, β = 90.0° and γ = 120.0°. The thermal strain comes from the learned potential's phonons in twelve strained cells. To first order it is the elastic compliance times Σ E·γ/V, where E is a mode's energy with its zero-point part, γ its Grüneisen tensor and V the volume. At 300 K that gives 0.31%, 0.31% and 0.20% along a, b and c. The cell then has a = 8.381, b = 8.381 and c = 29.349 Å, with α = 90.0°, β = 90.0° and γ = 120.0°, which is 0.8% larger in volume. The fractional coordinates are left as DFT's.

#### Thermal motion

An atom of mass m has U = Σ E·e·e*/(m·ω²), averaged over the mesh's wave vectors and summed over the branches, where E is a mode's energy with its zero-point part and e the atom's part of its eigenvector. These come from the learned potential's harmonic phonons, on a mesh of 8×8×6. A finite mesh misses a little of the longest waves' motion. At 300 K the distinct sites have the following, in Å², with B = 8π²U for the mean.

| Element and Wyckoff letter | x | y | z | Least U | Middle | Greatest | Mean U | B |
| --- | --- | --- | --- | --- | --- | --- | --- | --- |
| O h | 0.4560 | 0.9120 | 0.9650 | 0.0039 | 0.0042 | 0.0073 | 0.0052 | 0.41 |
| O h | 0.5389 | 0.0777 | 0.7005 | 0.0042 | 0.0045 | 0.0087 | 0.0058 | 0.46 |
| O h | 0.1231 | 0.2462 | 0.9632 | 0.0041 | 0.0044 | 0.0087 | 0.0057 | 0.45 |
| O h | 0.8783 | 0.1217 | 0.8691 | 0.0041 | 0.0043 | 0.0074 | 0.0053 | 0.42 |
| O h | 0.7943 | 0.2057 | 0.7984 | 0.0043 | 0.0046 | 0.0101 | 0.0063 | 0.50 |
| O h | 0.2092 | 0.4184 | 0.8681 | 0.0040 | 0.0045 | 0.0078 | 0.0054 | 0.43 |
| As f | 0.0011 | 0.6667 | 0.6667 | 0.0030 | 0.0030 | 0.0048 | 0.0036 | 0.28 |
| As g | 0.6667 | 0.0053 | 0.8333 | 0.0028 | 0.0034 | 0.0049 | 0.0037 | 0.29 |
| Er c | 0.0000 | 0.0000 | 0.7503 | 0.0036 | 0.0061 | 0.0061 | 0.0052 | 0.41 |
| Er c | 0.0000 | 0.0000 | 0.9164 | 0.0033 | 0.0058 | 0.0058 | 0.0050 | 0.39 |

| T (K) | Mean U of O | Mean U of As | Mean U of Er |
| --- | --- | --- | --- |
| 0 | 0.0026 | 0.0010 | 0.0010 |
| 100 | 0.0031 | 0.0016 | 0.0019 |
| 200 | 0.0043 | 0.0026 | 0.0035 |
| 300 | 0.0056 | 0.0036 | 0.0051 |
| 400 | 0.0071 | 0.0048 | 0.0068 |
| 600 | 0.0101 | 0.0070 | 0.0101 |
| 900 | 0.0149 | 0.0105 | 0.0151 |

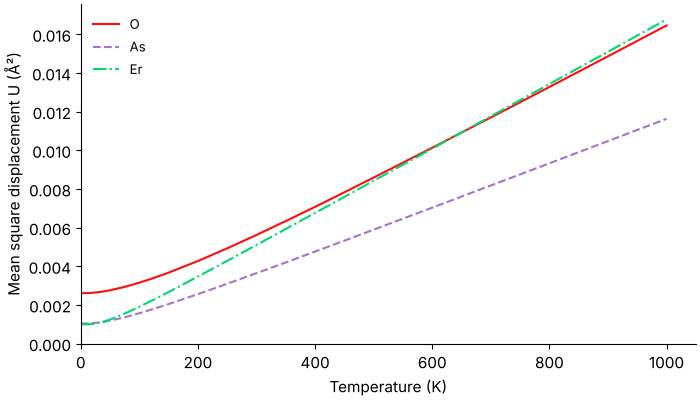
The harmonic mean square displacement along one direction in S3, averaged over directions and over each element's atoms. What remains at 0 K is zero-point motion.

#### The strongest X-ray line, worked through

For 1 1 6, d = 3.1823 Å, so 2θ = 28.02° and sin θ/λ = 0.1571 per Å. Each element's sum is over its atoms in the calculated cell of 52, and holds their phases and thermal factors.

| Element | f (electrons) | Sum, real part | Imaginary part |
| --- | --- | --- | --- |
| O | 6.35 | −1.103 | 0.000 |
| As | 27.99 | −5.952 | 0.000 |
| Er | 60.07 | −3.962 | 0.000 |

Adding f times each sum gives |F| = 411.6 electrons. The line's strength is |F|² times the number of equivalent reflections, 12, times the Lorentz and polarisation factor (1 + cos²2θ)/(sin²θ·cos θ) = 31.3. Neutrons have the same form without the factor 1 + cos²2θ.

#### Lines

From 2θ = 3.1° to 70°, 42 distinct reflections reach 1% of the strongest for X-rays or for neutrons. Reflections that overlap are listed apart.

| h k l | d (Å) | 2θ (°) | Equivalents | X-ray F (electrons) | X-ray strength (strongest = 100) | Neutron F (fm) | Neutron strength (strongest = 100) |
| --- | --- | --- | --- | --- | --- | --- | --- |
| 1 0 1 | 7.0456 | 12.55 | 6 | 114.1 | 20.2 | 15.6 | 5.1 |
| 0 1 2 | 6.5056 | 13.60 | 6 | 62.3 | 5.1 | 7.9 | 1.1 |
| 1 0 4 | 5.1599 | 17.17 | 6 | 67.3 | 3.7 | 8.5 | 0.8 |
| 0 0 6 | 4.8915 | 18.12 | 2 | 172.0 | 7.2 | 97.9 | 32.8 |
| 0 1 5 | 4.5640 | 19.43 | 6 | 112.8 | 8.1 | 15.4 | 2.1 |
| 1 1 0 | 4.1903 | 21.19 | 6 | 38.3 | 0.8 | 35.9 | 9.7 |
| 1 0 7 | 3.6305 | 24.50 | 6 | 109.9 | 4.7 | 14.7 | 1.2 |
| 0 2 1 | 3.6015 | 24.70 | 6 | 110.9 | 4.7 | 14.9 | 1.3 |
| 2 0 2 | 3.5228 | 25.26 | 6 | 69.1 | 1.8 | 10.0 | 0.5 |
| 0 1 8 | 3.2741 | 27.22 | 6 | 62.5 | 1.2 | 6.5 | 0.2 |
| 1 1 6 | 3.1823 | 28.02 | 12 | 411.6 | 100.0 | 76.4 | 51.6 |
| 2 0 5 | 3.0866 | 28.90 | 6 | 99.6 | 2.7 | 14.6 | 0.9 |
| 0 2 7 | 2.7439 | 32.61 | 6 | 92.7 | 1.8 | 9.0 | 0.3 |
| 2 1 1 | 2.7313 | 32.76 | 12 | 99.7 | 4.2 | 12.2 | 1.0 |
| 1 2 2 | 2.6965 | 33.20 | 12 | 59.1 | 1.4 | 7.7 | 0.4 |
| 2 1 4 | 2.5695 | 34.89 | 12 | 54.8 | 1.1 | 8.0 | 0.4 |
| 0 1 11 | 2.5042 | 35.83 | 6 | 92.5 | 1.5 | 10.8 | 0.3 |
| 1 2 5 | 2.4852 | 36.11 | 12 | 93.3 | 3.0 | 10.8 | 0.6 |
| 0 0 12 | 2.4457 | 36.72 | 2 | 360.3 | 7.1 | 71.7 | 4.6 |
| 3 0 0 | 2.4193 | 37.13 | 6 | 438.0 | 30.8 | 11.4 | 0.3 |
| 2 1 7 | 2.2955 | 39.21 | 12 | 93.5 | 2.5 | 11.7 | 0.7 |
| 0 3 6 | 2.1685 | 41.61 | 6 | 80.9 | 0.8 | 135.9 | 39.3 |
| 3 0 6 | 2.1685 | 41.61 | 6 | 200.6 | 5.0 | 183.4 | 71.7 |
| 1 1 12 | 2.1123 | 42.78 | 12 | 89.4 | 1.9 | 15.8 | 1.0 |
| 2 2 0 | 2.0951 | 43.14 | 6 | 122.6 | 1.7 | 57.2 | 6.5 |
| 1 3 1 | 2.0082 | 45.11 | 12 | 84.5 | 1.5 | 10.7 | 0.4 |
| 2 2 6 | 1.9259 | 47.15 | 12 | 335.6 | 21.2 | 53.7 | 9.9 |
| 1 2 11 | 1.9126 | 47.50 | 12 | 94.4 | 1.6 | 19.3 | 1.3 |
| 3 1 5 | 1.9041 | 47.73 | 12 | 88.4 | 1.4 | 7.8 | 0.2 |
| 1 3 7 | 1.8146 | 50.24 | 12 | 99.4 | 1.6 | 22.6 | 1.6 |
| 2 1 13 | 1.7432 | 52.45 | 12 | 89.3 | 1.2 | 14.1 | 0.6 |
| 0 3 12 | 1.7200 | 53.21 | 6 | 471.7 | 15.9 | 114.3 | 18.3 |
| 3 0 12 | 1.7200 | 53.21 | 6 | 582.8 | 24.3 | 267.2 | 100.0 |
| 3 2 1 | 1.6624 | 55.21 | 12 | 88.8 | 1.0 | 12.3 | 0.4 |
| 0 0 18 | 1.6305 | 56.38 | 2 | 25.4 | 0.0 | 87.1 | 3.2 |
| 2 2 12 | 1.5911 | 57.91 | 12 | 22.1 | 0.1 | 65.5 | 10.5 |
| 1 1 18 | 1.5195 | 60.92 | 12 | 302.5 | 9.6 | 51.1 | 5.9 |
| 1 4 6 | 1.5068 | 61.49 | 12 | 270.8 | 7.6 | 6.3 | 0.1 |
| 4 1 6 | 1.5068 | 61.49 | 12 | 349.2 | 12.6 | 129.5 | 37.5 |
| 3 3 0 | 1.3968 | 66.94 | 6 | 512.6 | 11.3 | 266.8 | 70.5 |
| 0 3 18 | 1.3521 | 69.46 | 6 | 161.5 | 1.0 | 223.9 | 47.2 |
| 3 3 6 | 1.3431 | 69.99 | 12 | 87.2 | 0.6 | 86.0 | 13.8 |

### Limits

Texture, absorption, anomalous scattering and diffuse scattering are left out. No separate long-range electric term is added to the phonons, so the splitting of longitudinal from transverse optical modes is missing at Γ and rough near it.

## Local structure and the atoms' vibrations of polymorph S3

The phonons here are calculated in the learned interatomic potential that was used for the structure search.

Total scattering and X-ray absorption fine structure see distances between atoms, blurred by vibration. Neighbours tend to move together, so the blur is less than their separate motions would give. For two atoms joined by the unit vector d, the mean square relative displacement is σ² = d·U₁·d + d·U₂·d − 2⟨(d·u₁)(d·u₂)⟩, where U is an atom's own mean square displacement and the last term is summed over all the phonons with their phases.

### Polymorph S3

The phonons are the learned potential's, from a supercell of 3380 atoms and a mesh of 8×8×6 wave vectors. Distances are those of its static structure, with no thermal expansion.

#### Near contacts

Each row is a set of contacts that symmetry makes equal, in the first shell of its two elements. Two elements are listed if their shortest distance is within 1.25 times the larger of their nearest-neighbour distances. A shell ends at the widest gap in their distances that begins within 1.35 times the shortest. σ² is in Å². The last column is the share of the two atoms' separate motion at 300 K that their moving together removes.

| Pair | Length (Å) | In the primitive cell | σ² at 20 K | σ² at 100 K | σ² at 200 K | σ² at 300 K | σ² at 450 K | σ² at 600 K | Correlation |
| --- | --- | --- | --- | --- | --- | --- | --- | --- | --- |
| As–O | 1.778 | 12 | 0.0019 | 0.0019 | 0.0020 | 0.0021 | 0.0025 | 0.0030 | 74% |
| As–O | 1.785 | 12 | 0.0019 | 0.0019 | 0.0020 | 0.0022 | 0.0026 | 0.0032 | 72% |
| As–O | 1.833 | 12 | 0.0022 | 0.0022 | 0.0024 | 0.0027 | 0.0033 | 0.0040 | 66% |
| As–O | 1.842 | 12 | 0.0022 | 0.0023 | 0.0025 | 0.0028 | 0.0035 | 0.0043 | 64% |
| As–O | 1.851 | 12 | 0.0023 | 0.0023 | 0.0026 | 0.0029 | 0.0037 | 0.0046 | 64% |
| As–O | 1.852 | 12 | 0.0023 | 0.0023 | 0.0026 | 0.0030 | 0.0037 | 0.0046 | 63% |
| Er–O | 2.257 | 6 | 0.0023 | 0.0026 | 0.0033 | 0.0041 | 0.0055 | 0.0071 | 54% |
| Er–O | 2.260 | 6 | 0.0024 | 0.0026 | 0.0033 | 0.0042 | 0.0057 | 0.0072 | 54% |
| Er–O | 2.292 | 6 | 0.0025 | 0.0029 | 0.0037 | 0.0047 | 0.0065 | 0.0083 | 47% |
| Er–O | 2.300 | 6 | 0.0026 | 0.0029 | 0.0038 | 0.0049 | 0.0068 | 0.0087 | 46% |

Where a shell is narrow, a measurement sees its thermal σ² and the static variance of its lengths added together. By kind, and split at any gap of over 0.2 Å, these are:

| Pair | Contacts in the primitive cell | Mean length (Å) | Static variance (Å²) | Thermal σ² at 20 K (Å²) | At 300 K | Range of lengths (Å) | Range of σ² at 300 K |
| --- | --- | --- | --- | --- | --- | --- | --- |
| As–O | 72 | 1.824 | 0.0009 | 0.0021 | 0.0026 | 1.778 to 1.852 | 0.0021 to 0.0030 |
| Er–O | 24 | 2.277 | 0.0004 | 0.0025 | 0.0045 | 2.257 to 2.300 | 0.0041 to 0.0049 |

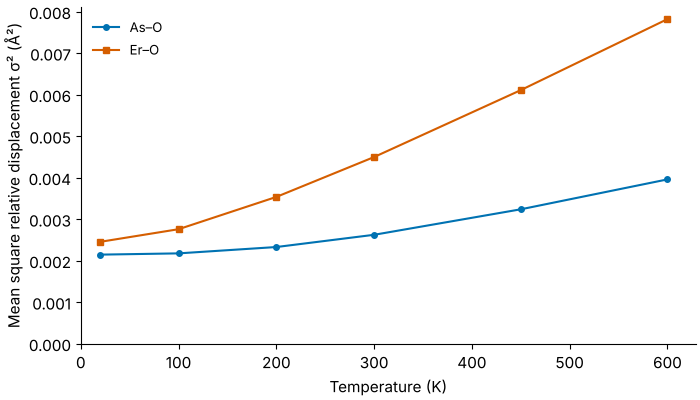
The mean σ² of each kind of near contact in S3. A stiff bond has a small value that rises slowly.

#### Pair distribution

Every pair within 13.5 Å adds a Gaussian of variance σ² at its distance. With ρᵢⱼ(r) the pairs of two elements per Å and per atom, each counted from both of its atoms, ρ the atoms per Å³ and w an element's weight, G(r) = Σ wᵢ·wⱼ·ρᵢⱼ(r)/(⟨w⟩²·r) − 4πr·ρ. Here ρ = 1/11.308. For X-rays w is taken as the atomic number, and for neutrons it is the natural element's scattering length in pymatgen's table. At 300 K, in 1/Å²:

| r (Å) | X-rays | neutrons |
| --- | --- | --- |
| 1.20 | −1.33 | −1.33 |
| 1.30 | −1.44 | −1.44 |
| 1.40 | −1.56 | −1.56 |
| 1.50 | −1.67 | −1.67 |
| 1.60 | −1.78 | −1.78 |
| 1.70 | −0.92 | −0.63 |
| 1.80 | 5.40 | 7.61 |
| 1.90 | 1.30 | 2.32 |
| 2.00 | −2.14 | −2.11 |
| 2.10 | −2.19 | −2.22 |
| 2.20 | −0.30 | −0.82 |
| 2.30 | 1.11 | 0.96 |
| 2.40 | −1.56 | −0.43 |
| 2.50 | −2.34 | −0.83 |
| 2.60 | −1.71 | 2.56 |
| 2.70 | 1.12 | 2.86 |
| 2.80 | 1.24 | −0.03 |
| 2.90 | −2.31 | −2.32 |
| 3.00 | −2.97 | −1.89 |
| 3.10 | −2.66 | −1.09 |
| 3.20 | −2.18 | −1.04 |
| 3.30 | −1.44 | −0.49 |
| 3.40 | 0.13 | 1.76 |
| 3.50 | −0.12 | 1.40 |
| 3.60 | 2.97 | −0.30 |
| 3.70 | 14.17 | 0.88 |
| 3.80 | 4.92 | −1.73 |
| 3.90 | −2.12 | −2.84 |
| 4.00 | −2.77 | −2.35 |
| 4.10 | −1.47 | 0.35 |
| 4.20 | 0.63 | 3.15 |
| 4.30 | −1.46 | −0.51 |
| 4.40 | −1.06 | −1.27 |
| 4.50 | 0.61 | 1.06 |
| 4.60 | −0.27 | 1.30 |
| 4.70 | 0.41 | 1.58 |
| 4.80 | 4.93 | 3.18 |
| 4.90 | 2.25 | 0.29 |
| 5.00 | −2.00 | −1.10 |
| 5.10 | −2.95 | −0.13 |
| 5.20 | −4.05 | −1.46 |
| 5.30 | −4.84 | −3.68 |
| 5.40 | −3.11 | −2.83 |
| 5.50 | 0.27 | 0.58 |
| 5.60 | 2.92 | 3.63 |
| 5.70 | 0.79 | 3.07 |
| 5.80 | −2.16 | 1.14 |
| 5.90 | −0.08 | 1.31 |
| 6.00 | 5.11 | −0.04 |
| 6.10 | 5.18 | −0.38 |
| 6.20 | −2.08 | −1.86 |
| 6.30 | −4.90 | −2.98 |
| 6.40 | −5.01 | −3.48 |
| 6.50 | −5.53 | −4.23 |
| 6.60 | −5.04 | −3.81 |
| 6.70 | −2.01 | −1.49 |
| 6.80 | 6.87 | 3.94 |
| 6.90 | 10.31 | 6.28 |
| 7.00 | 3.20 | 4.79 |
| 7.10 | −1.68 | 3.23 |
| 7.20 | −2.69 | 2.12 |
| 7.30 | 0.62 | 1.76 |
| 7.40 | 1.11 | 1.18 |
| 7.50 | −1.77 | 0.27 |
| 7.60 | 1.40 | 0.15 |
| 7.70 | 9.02 | −0.53 |
| 7.80 | 8.72 | −2.33 |
| 7.90 | 2.53 | −3.28 |
| 8.00 | −3.40 | −3.07 |

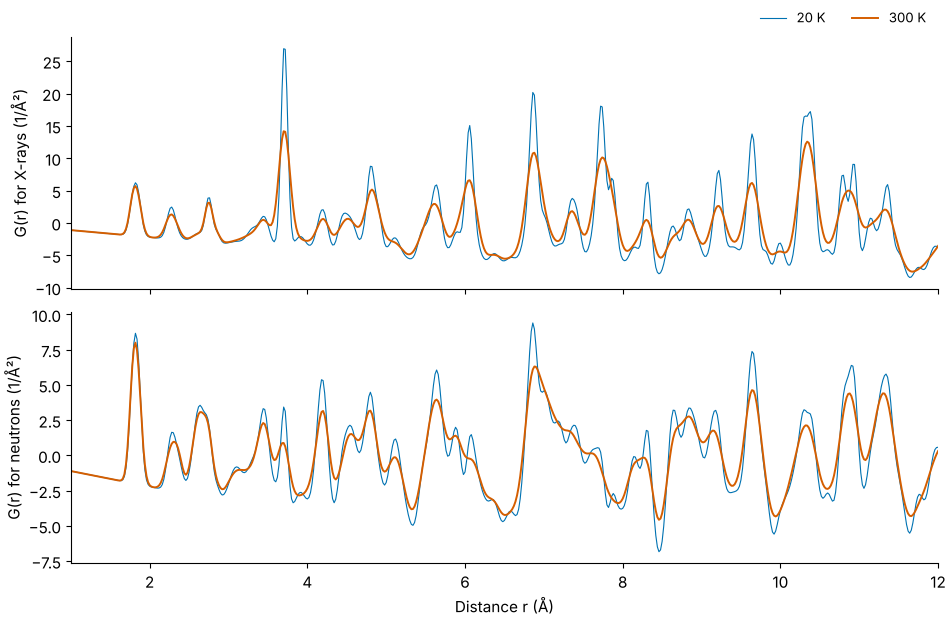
The reduced pair distribution function of S3 at 20 and 300 K, weighted for X-rays and for neutrons. The peaks' widths come from harmonic vibration alone, with no instrument's blur.

#### Kinetic energies and isotopes

An atom's kinetic energy K is half of its share of every mode's energy, and its mean force constant is its mass times its mean square angular frequency. K exceeds the classical 3kT/2 by an amount that, when hot, goes as the force constant over the mass, so among one element's sites the stiffest draws the heavy isotopes most. Modes too soft to count elsewhere are given their classical energy here. For a nominal isotope one unit heavier than the element's mean mass m, whether or not it has one, ln β = (K/kT − 3/2)/(m + 1), to first order in the mass. For the first site below at 300 K that is (59.231/25.852 − 1.5)/(16.00 + 1) = 46.54×10⁻³. Between two phases at equilibrium the difference of their 1000 ln β is the vibrational part of the fractionation, per thousand. In the heaviest elements the nucleus's size matters more.

| Element | Atoms | Nearest neighbour (Å) | K at 20 K (meV) | K at 300 K | K at 600 K | Force constant (N/m) | 1000 ln β at 300 K | At 600 K |
| --- | --- | --- | --- | --- | --- | --- | --- | --- |
| O | 6 | 1.833 | 49.384 | 59.231 | 88.857 | 298 | 46.54 | 12.86 |
| O | 6 | 1.785 | 50.389 | 60.488 | 89.674 | 321 | 49.40 | 13.79 |
| O | 6 | 1.852 | 48.195 | 58.663 | 88.559 | 290 | 45.25 | 12.52 |
| O | 6 | 1.842 | 49.054 | 59.077 | 88.786 | 296 | 46.19 | 12.78 |
| O | 6 | 1.778 | 50.477 | 60.691 | 89.813 | 325 | 49.86 | 13.95 |
| O | 6 | 1.851 | 48.481 | 58.701 | 88.556 | 290 | 45.33 | 12.52 |
| As | 6 | 1.785 | 30.826 | 48.605 | 82.853 | 648 | 5.01 | 1.35 |
| As | 6 | 1.778 | 30.796 | 48.627 | 82.869 | 650 | 5.02 | 1.35 |
| Er | 2 | 2.292 | 11.150 | 40.141 | 78.255 | 187 | 0.31 | 0.08 |
| Er | 2 | 2.257 | 12.079 | 40.393 | 78.385 | 222 | 0.37 | 0.10 |

### Limits

The motion is harmonic, so the peaks are symmetric. These values have no error bar of their own. No separate long-range electric term is added to the phonons, so the splitting of longitudinal from transverse optical modes is missing at Γ and rough near it.

## Optical properties of ErAs3O9 in polymorph S3

It is one ordered structure, in space group R-3m.

#### Set-up

The cell has 52 atoms, and these vectors in Å, which fix the axes x, y and z and all fractional coordinates: a₁ = (-4.1775, 7.2356, 0.0000); a₂ = (4.1775, 7.2356, 0.0000); a₃ = (-4.1775, -2.4119, -9.7632). The 4f electrons of Er are kept in the core, so their levels, moments and transitions are left out. The ground state is that of r²SCAN+rVV10 in VASP, at 600 eV on a 3×3×2 mesh, with 432 valence electrons.

```
       N       E                     dE             d eps       ncg     rms          rms(c)
DAV:   1    -0.612279120087E+03   -0.61228E+03   -0.10749E+01  7215   0.186E+01    0.399E+00
DAV:   2    -0.612328029541E+03   -0.48909E-01   -0.83201E-01  7230   0.353E+00    0.235E+00
DAV:   3    -0.612322411276E+03    0.56183E-02   -0.12699E-01  7500   0.177E+00    0.570E-01
DAV:   4    -0.612320982401E+03    0.14289E-02   -0.17501E-02  6960   0.819E-01    0.258E-01
DAV:   5    -0.612320207593E+03    0.77481E-03   -0.60226E-03  8040   0.385E-01    0.444E-02
DAV:   6    -0.612320277230E+03   -0.69637E-04   -0.76493E-04  6885   0.129E-01    0.275E-02
DAV:   7    -0.612320314717E+03   -0.37487E-04   -0.81868E-05  5385   0.479E-02    0.140E-02
DAV:   8    -0.612320311064E+03    0.36531E-05   -0.15059E-05  3615   0.343E-02
   1 F= -.61232031E+03 E0= -.61232031E+03  d E =-.671714E-38
```

Its density was then held while many empty bands were found on other meshes. ε₂ is the sum of the squared dipoles of all the vertical transitions at each energy, broadened by Gaussians of 0.1 eV, since tetrahedra need too much memory in so large a cell. This treats electrons and holes as independent, so it has no excitons, no local fields and no transitions that need a phonon. These are the optical run's main settings.

```
ENCUT = 600
NBANDS = 389
ISMEAR = 0
SIGMA = 0.1
METAGGA = R2SCAN
LUSE_VDW = True
BPARAM = 11.95
CPARAM = 0.0093
ICHARG = 11
LOPTICS = True
OMEGAMAX = 120
NEDOS = 12001
CSHIFT = 1e-06
```

#### Convergence

Both meshes are moved off Γ by half a step, along each axis that has more than one point. A point that lies right on a light band's edge gives that edge too much weight, and here the edge is at Γ.

On the 3×3×2 mesh VASP's real part begins with the static tensor:

```
  frequency dependent      REAL DIELECTRIC FUNCTION (independent particle, no local field effects) density-density
     E(ev)        X           Y           Z
    0.000000    3.669583    3.669583    3.443777
```

On the 4×4×3 mesh VASP's real part begins with the static tensor:

```
  frequency dependent      REAL DIELECTRIC FUNCTION (independent particle, no local field effects) density-density
     E(ev)        X           Y           Z
    0.000000    3.670279    3.670279    3.444330
```

| Mesh | Distinct points | Bands | Complete to (eV) | Least direct gap (eV) | ε₁(0) along x | Along y | Along z | Mean |
| --- | --- | --- | --- | --- | --- | --- | --- | --- |
| 3×3×2 | 9 | 390 | 25.01 | 4.422 | 3.669 | 3.669 | 3.444 | 3.594 |
| 4×4×3 | 24 | 390 | 24.75 | 4.314 | 3.670 | 3.670 | 3.444 | 3.595 |

A run is complete up to its top band's lowest level, measured from the valence top. VASP rounds the number of bands up to suit its processors, so two meshes can have unlike numbers. The finer mesh is the one used from here on. As a check, the static limit was also summed directly from the dipoles at the mesh's points, as ε = 1 + (8π e²/V) Σ w r²/ΔE, where r² is the squared dipole as a mean over x, y and z, with e² = 14.400 eV Å, V = 590.21 Å³ and w each point's weight with its spins. That gives 3.595, against 3.595 from VASP. Up to 22 eV, where both runs are complete, this sum is 3.437 on the coarser mesh and 3.438 on the finer. The table shows how this sum and the oscillator strengths build up with the transitions' energy.

| Up to (eV) | ε₁(0) so far | Electrons' worth of strength |
| --- | --- | --- |
| 5 | 1.026 | 0.25 |
| 6 | 1.186 | 2.38 |
| 7 | 1.394 | 6.08 |
| 8 | 1.562 | 10.13 |
| 9 | 1.765 | 16.43 |
| 10 | 2.029 | 26.68 |
| 11 | 2.322 | 40.50 |
| 12 | 2.600 | 56.19 |
| 14 | 2.935 | 79.99 |
| 16 | 3.111 | 96.81 |
| 18 | 3.260 | 115.26 |
| 20 | 3.360 | 130.67 |
| 22 | 3.438 | 145.25 |
| 24 | 3.486 | 156.04 |
| 26 | 3.513 | 163.26 |
| 28 | 3.524 | 166.41 |
| 30 | 3.537 | 171.21 |
| all | 3.595 | 201.23 |

A complete set of bands would give about the cell's 432 electrons, so 231 are missing, all in transitions above 24.75 eV. One electron's strength at the energy ΔE adds (4π e² ħ²/mV)/ΔE² = 2.34 eV²/ΔE² to the static permittivity. So the permittivity here is too low, by at most 231 × 2.34/24.75² = 0.88, and by less as far as those transitions lie higher.

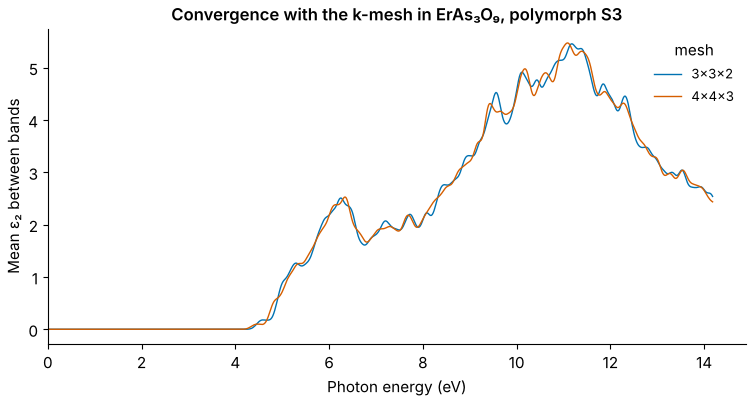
The mean ε₂ of transitions between bands on each k-mesh, as calculated, with no shift and no further smoothing.

#### The gap

The band edges were sought on the finer mesh and in a further run at the held density, at Γ and at the band edges' own points. These are VASP's levels in eV round the gap, where the edges and the least direct gap lie.

```
 k-point     7 :      -0.3750    0.3750    0.1667
  band No.  band energies     occupation
    215       1.8964      2.00000
    216       1.9996      2.00000
    217       6.9686      0.00000
    218       6.9854      0.00000
 k-point     3 :       0.0000    0.0000    0.0000
  band No.  band energies     occupation
    215       1.8863      2.00000
    216       1.8864      2.00000
    217       6.0847      0.00000
    218       6.7345      0.00000
```

So r²SCAN+rVV10 has the valence top at (-0.375, 0.375, 0.167) and the conduction bottom at Γ, and its gap is 6.0847 − 1.9996 = 4.085 eV. The least direct gap is 4.198 eV, at Γ.

A semilocal functional tends to make gaps too narrow, so the levels were calculated again in the hybrid HSE06. A gap needs fewer k-points than a spectrum does. It was run at 500 eV on a 2×2×2 mesh, with the band edges' own points added at no weight where the mesh lacks them. r²SCAN was run first with the same settings and no rVV10, to give the starting orbitals and a gap to compare with.

```
 k-point     5 :       0.5000    0.2500    0.0000
  band No.  band energies     occupation
    215       1.9245      2.00000
    216       2.0102      2.00000
    217       6.8977      0.00000
    218       6.9500      0.00000
 k-point     1 :       0.0000    0.0000    0.0000
  band No.  band energies     occupation
    215       1.9015      2.00000
    216       1.9016      2.00000
    217       6.1259      0.00000
    218       6.7611      0.00000
```

Its gap is 6.1259 − 2.0102 = 4.116 eV, and its least direct gap among these few points 4.224 eV. The hybrid then took these settings and cycles.

```
ENCUT = 500
NBANDS = 240
GGA = PE
LHFCALC = True
HFSCREEN = 0.20787
PRECFOCK = Fast
```

```
       N       E                     dE             d eps       ncg     rms          rms(c)
DAV:   1    -0.432345811598E+03   -0.43235E+03   -0.14250E+01  3432   0.209E+01    0.690E+00
DAV:   2    -0.432617286431E+03   -0.27147E+00   -0.24571E+00  4248   0.796E+00    0.584E+00
DAV:   3    -0.432610614049E+03    0.66724E-02   -0.14405E-01  4392   0.185E+00    0.435E+00
DAV:   4    -0.432598267007E+03    0.12347E-01   -0.14371E-02  3324   0.499E-01    0.317E+00
DAV:   5    -0.432590120532E+03    0.81465E-02   -0.24405E-03  2076   0.311E-01    0.231E+00
DAV:   6    -0.432585477649E+03    0.46429E-02   -0.13498E-03  1644   0.272E-01    0.170E+00
DAV:   7    -0.432582960875E+03    0.25168E-02   -0.16370E-03  1848   0.292E-01    0.124E+00
DAV:   8    -0.432581583218E+03    0.13777E-02   -0.10593E-03  1524   0.288E-01    0.914E-01
DAV:   9    -0.432580911967E+03    0.67125E-03   -0.16081E-03  1716   0.275E-01    0.666E-01
DAV:  10    -0.432580554069E+03    0.35790E-03   -0.80438E-04  1416   0.260E-01
   1 F= -.43258055E+03 E0= -.43258055E+03  d E =-.444554E-13
```

These are its levels at every point that was run.

```
 k-point     1 :       0.0000    0.0000    0.0000
  band No.  band energies     occupation
    215       1.0389      2.00000
    216       1.0390      2.00000
    217       6.5782      0.00000
    218       7.2076      0.00000
 k-point     2 :       0.5000    0.0000    0.0000
  band No.  band energies     occupation
    215       1.1373      2.00000
    216       1.1584      2.00000
    217       7.4416      0.00000
    218       7.5122      0.00000
 k-point     3 :       0.0000    0.5000    0.0000
  band No.  band energies     occupation
    215       1.1171      2.00000
    216       1.1563      2.00000
    217       7.2390      0.00000
    218       7.6264      0.00000
 k-point     4 :       0.0000    0.0000    0.5000
  band No.  band energies     occupation
    215       1.0378      2.00000
    216       1.0378      2.00000
    217       7.1112      0.00000
    218       7.1396      0.00000
 k-point     5 :       0.5000    0.2500    0.0000
  band No.  band energies     occupation
    215       1.0726      2.00000
    216       1.1639      2.00000
    217       7.3707      0.00000
    218       7.4451      0.00000
```

The valence top lies at (0.5, 0.25, 0) and the conduction bottom at Γ, so the gap is 6.5782 − 1.1639 = 5.414 eV. Among these points the least direct gap is 5.539 eV, at Γ. At the same settings the hybrid thus changes the gap by +1.299 eV. Those settings, with no rVV10, a lower cutoff and fewer points, take the gap from r²SCAN+rVV10's 4.085 to 4.116 eV, which no error bar here covers. Against the gap of the spectrum's own bands, HSE06's lies 5.4143 − 4.0851 = 1.3292 eV higher. Moving all their empty levels up by that puts their least direct gap at 4.198 + 1.329 = 5.53 eV.

For an error bar both were run again on a 2×2×1 mesh. First r²SCAN, then HSE06:

```
 k-point     4 :       0.5000    0.2500    0.0000
  band No.  band energies     occupation
    215       1.9251      2.00000
    216       2.0107      2.00000
    217       6.8981      0.00000
    218       6.9506      0.00000
 k-point     1 :       0.0000    0.0000    0.0000
  band No.  band energies     occupation
    215       1.9020      2.00000
    216       1.9021      2.00000
    217       6.1266      0.00000
    218       6.7613      0.00000
```

```
 k-point     4 :       0.5000    0.2500    0.0000
  band No.  band energies     occupation
    215       1.0727      2.00000
    216       1.1638      2.00000
    217       7.3715      0.00000
    218       7.4465      0.00000
 k-point     1 :       0.0000    0.0000    0.0000
  band No.  band energies     occupation
    215       1.0393      2.00000
    216       1.0393      2.00000
    217       6.5809      0.00000
    218       7.2085      0.00000
```

Here the gaps are 6.1266 − 2.0107 = 4.116 eV and 6.5809 − 1.1638 = 5.417 eV, so the hybrid's change is +1.301 eV. HSE06's gaps on the two meshes differ by |5.4143 − 5.4171| = 0.0028 eV.

Spin–orbit coupling was left out, since no p, d or f shell of arsenic or a heavier element makes up 5% of either band edge.

#### Which transitions are allowed

A transition's oscillator strength along an axis is f = ΔE |r|² / (ħ²/2m), with r the dipole between its two states, read from VASP's file WAVEDER. It is added up over degenerate levels, for one spin. ħ²/2m is 3.810 eV Å². Here and below, physical constants are CODATA's. V1 is the highest filled band and C1 the lowest empty one. Here a transition counts as allowed if f reaches 0.05 along some axis, as forbidden if it stays under 0.001, and as weak in between. These are the lowest at the points of the further run, among those from at most the 11 highest filled bands to at most the 7 lowest empty ones, with r²SCAN+rVV10's own energies.

At (-0.125, -0.125, 0.167):

| ΔE (eV) | From | To | r² along x, y, z (Å²) | f along x | f along y | f along z | Kind |
| --- | --- | --- | --- | --- | --- | --- | --- |
| 4.314 | V1 (O p 96%) | C1 (O p 33%, As s 33% and O s 22%) | 0.0000, 0.0018, 0.0341 | 0.0000 | 0.0020 | 0.0386 | weak |
| 4.333 | V2 (O p 96%) | C1 (O p 33%, As s 33% and O s 22%) | 0.0069, 0.0000, 0.0000 | 0.0078 | 0.0000 | 0.0000 | weak |
| 4.364 | V3 (O p 95%) | C1 (O p 33%, As s 33% and O s 22%) | 0.0000, 0.0385, 0.0259 | 0.0000 | 0.0442 | 0.0297 | weak |
| 4.368 | V4 (O p 95%) | C1 (O p 33%, As s 33% and O s 22%) | 0.0753, 0.0000, 0.0000 | 0.0863 | 0.0000 | 0.0000 | allowed |
| 4.433 | V5 (O p 95%) | C1 (O p 33%, As s 33% and O s 22%) | 0.0000, 0.0162, 0.0695 | 0.0000 | 0.0189 | 0.0809 | allowed |
| 4.456 | V6 (O p 94%) | C1 (O p 33%, As s 33% and O s 22%) | 0.0645, 0.0000, 0.0000 | 0.0754 | 0.0000 | 0.0000 | allowed |
| 4.464 | V7 (O p 93%) | C1 (O p 33%, As s 33% and O s 22%) | 0.0000, 0.0011, 0.0001 | 0.0000 | 0.0013 | 0.0001 | weak |
| 4.534 | V8 (O p 93%) | C1 (O p 33%, As s 33% and O s 22%) | 0.0000, 0.0429, 0.0200 | 0.0000 | 0.0510 | 0.0238 | allowed |
| 4.752 | V9 (O p 91%) | C1 (O p 33%, As s 33% and O s 22%) | 0.4713, 0.0000, 0.0000 | 0.5878 | 0.0000 | 0.0000 | allowed |
| 4.808 | V10 (O p 92%) | C1 (O p 33%, As s 33% and O s 22%) | 0.0000, 0.3399, 0.0643 | 0.0000 | 0.4289 | 0.0811 | allowed |
| 4.832 | V1 (O p 96%) | C2 (Er d 34%, O p 30% and As s 26%) | 0.0000, 0.0010, 0.0007 | 0.0000 | 0.0012 | 0.0008 | weak |
| 4.851 | V2 (O p 96%) | C2 (Er d 34%, O p 30% and As s 26%) | 0.0013, 0.0000, 0.0000 | 0.0017 | 0.0000 | 0.0000 | weak |

At (0.5, 0.25, 0):

| ΔE (eV) | From | To | r² along x, y, z (Å²) | f along x | f along y | f along z | Kind |
| --- | --- | --- | --- | --- | --- | --- | --- |
| 4.878 | V1 (O p 97%) | C1 (O p 36%, As s 28% and Er d 22%) | 0.0029, 0.0010, 0.0037 | 0.0037 | 0.0012 | 0.0047 | weak |
| 4.930 | V1 (O p 97%) | C2 (O p 41%, As s 30%, O s 11% and Er d 10%) | 0.0000, 0.0000, 0.0566 | 0.0000 | 0.0000 | 0.0733 | allowed |
| 4.964 | V2 (O p 96%) | C1 (O p 36%, As s 28% and Er d 22%) | 0.0016, 0.0048, 0.0000 | 0.0021 | 0.0062 | 0.0000 | weak |
| 5.014 | V3 (O p 95%) | C1 (O p 36%, As s 28% and Er d 22%) | 0.0000, 0.0000, 0.0000 | 0.0000 | 0.0000 | 0.0000 | forbidden |
| 5.015 | V2 (O p 96%) | C2 (O p 41%, As s 30%, O s 11% and Er d 10%) | 0.0002, 0.0005, 0.0000 | 0.0002 | 0.0007 | 0.0000 | forbidden |
| 5.027 | V4 (O p 96%) | C1 (O p 36%, As s 28% and Er d 22%) | 0.0000, 0.0000, 0.0122 | 0.0000 | 0.0000 | 0.0161 | weak |
| 5.041 | V5 (O p 96%) | C1 (O p 36%, As s 28% and Er d 22%) | 0.0289, 0.0096, 0.0038 | 0.0383 | 0.0128 | 0.0051 | weak |
| 5.065 | V3 (O p 95%) | C2 (O p 41%, As s 30%, O s 11% and Er d 10%) | 0.0000, 0.0000, 0.0000 | 0.0000 | 0.0000 | 0.0000 | forbidden |
| 5.078 | V4 (O p 96%) | C2 (O p 41%, As s 30%, O s 11% and Er d 10%) | 0.0191, 0.0064, 0.0303 | 0.0255 | 0.0085 | 0.0404 | weak |
| 5.092 | V5 (O p 96%) | C2 (O p 41%, As s 30%, O s 11% and Er d 10%) | 0.0016, 0.0005, 0.0231 | 0.0021 | 0.0007 | 0.0309 | weak |
| 5.128 | V6 (O p 95%) | C1 (O p 36%, As s 28% and Er d 22%) | 0.0126, 0.0379, 0.0000 | 0.0170 | 0.0510 | 0.0000 | allowed |
| 5.179 | V1 (O p 97%) | C3 (O p 40%, As s 30% and Er d 16%) | 0.0024, 0.0008, 0.0011 | 0.0032 | 0.0011 | 0.0014 | weak |

At Γ:

| ΔE (eV) | From | To | r² along x, y, z (Å²) | f along x | f along y | f along z | Kind |
| --- | --- | --- | --- | --- | --- | --- | --- |
| 4.198 | V1+2 (O p 96%) | C1 (As s 33%, O p 30% and O s 24%) | 0.0000, 0.0000, 0.0000 | 0.0000 | 0.0000 | 0.0000 | forbidden |
| 4.240 | V3+4 (O p 96%) | C1 (As s 33%, O p 30% and O s 24%) | 0.1096, 0.1097, 0.0000 | 0.1220 | 0.1221 | 0.0000 | allowed |
| 4.283 | V5 (O p 94%) | C1 (As s 33%, O p 30% and O s 24%) | 0.0000, 0.0000, 0.1892 | 0.0000 | 0.0000 | 0.2127 | allowed |
| 4.293 | V6 (O p 92%) | C1 (As s 33%, O p 30% and O s 24%) | 0.0000, 0.0000, 0.0000 | 0.0000 | 0.0000 | 0.0000 | forbidden |
| 4.329 | V7+8 (O p 93%) | C1 (As s 33%, O p 30% and O s 24%) | 0.0000, 0.0000, 0.0000 | 0.0000 | 0.0000 | 0.0000 | forbidden |
| 4.611 | V9+10 (O p 92%) | C1 (As s 33%, O p 30% and O s 24%) | 0.6395, 0.6395, 0.0000 | 0.7740 | 0.7740 | 0.0000 | allowed |
| 4.716 | V11 (O p 98%) | C1 (As s 33%, O p 30% and O s 24%) | 0.0000, 0.0000, 0.5308 | 0.0000 | 0.0000 | 0.6570 | allowed |
| 4.848 | V1+2 (O p 96%) | C2+3 (Er d 35%, O p 29% and As s 25%) | 0.0012, 0.0012, 0.0004 | 0.0016 | 0.0016 | 0.0005 | weak |
| 4.890 | V3+4 (O p 96%) | C2+3 (Er d 35%, O p 29% and As s 25%) | 0.0000, 0.0000, 0.0000 | 0.0000 | 0.0000 | 0.0000 | forbidden |
| 4.933 | V5 (O p 94%) | C2+3 (Er d 35%, O p 29% and As s 25%) | 0.0000, 0.0000, 0.0000 | 0.0000 | 0.0000 | 0.0000 | forbidden |
| 4.942 | V6 (O p 92%) | C2+3 (Er d 35%, O p 29% and As s 25%) | 0.0196, 0.0196, 0.0000 | 0.0254 | 0.0254 | 0.0000 | weak |
| 4.979 | V7+8 (O p 93%) | C2+3 (Er d 35%, O p 29% and As s 25%) | 0.0001, 0.0001, 0.0310 | 0.0001 | 0.0001 | 0.0405 | weak |

The lowest transition, at Γ, goes from O p 96% to As s 33%, O p 30% and O s 24%. It is forbidden. The lowest allowed one at the points listed lies 0.042 eV higher, at Γ.

#### The spectrum

These are rows of VASP's imaginary part, every 0.1 eV and then every 0.5, on the 4×4×3 mesh, from just under the gap, before any shift.

```
  frequency dependent IMAGINARY DIELECTRIC FUNCTION (independent particle, no local field effects) density-density
     E(ev)      X         Y         Z
    3.900000    0.000000    0.000000    0.000000
    4.000000    0.000000    0.000000    0.000001
    4.100000    0.000035    0.000035    0.000176
    4.200000    0.002346    0.002346    0.005873
    4.300000    0.027452    0.027452    0.044008
    4.400000    0.075880    0.075880    0.110498
    4.500000    0.089871    0.089871    0.111349
    4.600000    0.089943    0.089943    0.108925
    4.700000    0.262950    0.262950    0.176810
    4.800000    0.553244    0.553244    0.351912
    4.900000    0.630957    0.630957    0.538101
    5.000000    0.779803    0.779803    0.606044
    5.100000    1.050064    1.050064    0.679966
    5.200000    1.208383    1.208383    0.861789
    5.300000    1.343972    1.343972    1.017672
    5.400000    1.364848    1.364848    1.014185
    5.500000    1.454419    1.454419    1.047918
    5.600000    1.626207    1.626207    1.210392
    5.700000    1.764357    1.764357    1.425517
    5.800000    1.944430    1.944430    1.619276
    5.900000    2.083373    2.083373    1.723726
    6.000000    2.331433    2.331433    1.845243
    6.100000    2.559987    2.559987    2.001971
    6.200000    2.556096    2.556096    2.029026
    6.300000    2.693981    2.693981    2.102492
    6.400000    2.631946    2.631946    2.015736
    6.500000    2.218349    2.218349    1.764267
    6.600000    2.018216    2.018216    1.651561
    6.700000    1.893392    1.893392    1.532272
    6.800000    1.817345    1.817345    1.379253
    6.900000    1.894847    1.894847    1.430058
    7.000000    1.994252    1.994252    1.603152
    7.100000    2.065775    2.065775    1.620256
    7.200000    2.141861    2.141861    1.526664
    7.300000    2.165661    2.165661    1.534814
    7.400000    2.057951    2.057951    1.620712
    7.500000    1.944303    1.944303    1.781320
    7.600000    2.066433    2.066433    2.038488
    7.700000    2.133290    2.133290    2.259692
    7.800000    1.840191    1.840191    2.399289
    7.900000    1.545853    1.545853    2.784598
    8.000000    1.623016    1.623016    3.074825
    8.100000    1.967065    1.967065    2.852520
    8.200000    2.294662    2.294662    2.581973
    8.300000    2.530584    2.530584    2.434726
    8.400000    2.727195    2.727195    2.353829
    8.500000    2.916806    2.916806    2.316239
    8.600000    2.945719    2.945719    2.367395
    8.700000    3.173992    3.173992    2.420533
    8.800000    3.477302    3.477302    2.261952
    8.900000    3.625337    3.625337    2.182782
    9.000000    3.759673    3.759673    2.106453
    9.100000    4.034709    4.034709    2.110836
    9.200000    4.275478    4.275478    2.210337
    9.300000    4.441576    4.441576    2.456410
    9.400000    4.999407    4.999407    2.854658
    9.500000    4.864046    4.864046    2.964346
    9.600000    4.768124    4.768124    2.920957
    9.700000    4.792184    4.792184    2.875623
    9.800000    4.731534    4.731534    2.903369
    9.900000    4.789079    4.789079    2.935505
   10.000000    5.208864    5.208864    3.016761
   10.100000    5.755100    5.755100    3.042035
   10.200000    5.830763    5.830763    3.225382
   10.300000    5.234474    5.234474    3.418865
   10.400000    4.928399    4.928399    3.647588
   10.500000    5.305921    5.305921    3.640282
   10.600000    5.458462    5.458462    3.770383
   10.700000    5.190244    5.190244    4.027744
   10.800000    5.028831    5.028831    4.214614
   10.900000    5.370905    5.370905    4.767570
   11.000000    5.539846    5.539846    5.046457
   11.100000    5.636845    5.636845    5.125922
   11.200000    5.484458    5.484458    5.030339
   11.300000    5.270233    5.270233    5.203795
   11.400000    5.151455    5.151455    5.606990
   11.500000    5.026598    5.026598    5.602638
   11.600000    4.865635    4.865635    5.083467
   11.700000    4.562662    4.562662    4.528794
   11.800000    4.453031    4.453031    4.539772
   11.900000    4.433444    4.433444    4.758023
   12.000000    4.136965    4.136965    4.944788
   12.100000    3.770335    3.770335    5.265035
   12.200000    3.420049    3.420049    5.897523
   12.300000    3.347612    3.347612    6.252669
   12.400000    3.329903    3.329903    5.663771
   12.500000    3.145092    3.145092    5.324345
   12.600000    2.954293    2.954293    5.064613
   12.700000    2.906604    2.906604    4.834735
   12.800000    2.930575    2.930575    4.343499
   12.900000    2.912033    2.912033    4.096948
   13.000000    2.884426    2.884426    4.014372
   13.100000    2.835401    2.835401    3.353701
   13.200000    2.855004    2.855004    3.122935
   13.300000    2.858715    2.858715    3.164800
   13.400000    2.769581    2.769581    3.141583
   13.500000    2.804933    2.804933    3.421805
   13.600000    2.771477    2.771477    3.397124
   13.700000    2.657313    2.657313    3.131188
   13.800000    2.632636    2.632636    3.031131
   13.900000    2.653541    2.653541    2.875447
   14.000000    2.669325    2.669325    2.606600
   14.100000    2.556042    2.556042    2.405449
   14.500000    2.316510    2.316510    1.910681
   15.000000    2.080135    2.080135    1.834226
   15.500000    1.946478    1.946478    1.830946
   16.000000    1.872609    1.872609    1.768474
   16.500000    1.999096    1.999096    2.071921
   17.000000    2.203072    2.203072    2.279779
   17.500000    1.879210    1.879210    2.196278
   18.000000    1.656622    1.656622    1.937597
   18.500000    1.540155    1.540155    1.600612
   19.000000    1.465321    1.465321    1.612731
   19.500000    1.313376    1.313376    1.474370
   20.000000    1.400311    1.400311    1.552005
   20.500000    1.222726    1.222726    1.822725
   21.000000    1.298162    1.298162    1.275915
   21.500000    1.185772    1.185772    1.026160
   22.000000    1.147999    1.147999    1.078113
   22.500000    0.999513    0.999513    0.918858
   23.000000    0.907168    0.907168    0.720519
   23.500000    0.851848    0.851848    0.655505
```

Every transition under 30 eV was moved up by the 1.329 eV that brings the gap to HSE06's, with its dipole kept, and ε₁ was found again. That takes the mean static permittivity from 3.59 to 3.30, with principal values from 3.18 to 3.37.

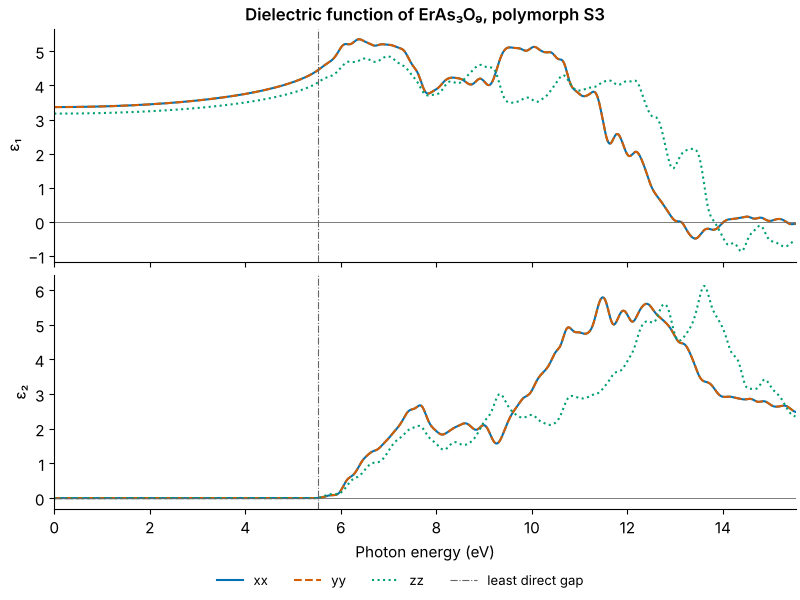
The real (top) and imaginary (bottom) diagonal parts of the dielectric tensor from independent transitions in r²SCAN+rVV10, moved up by 1.33 eV to HSE06's gap, smoothed by 0.05 eV.

The table gives the tensor that results, in the axes above, each value as a mean over 0.02 eV. The complex index is n + ik = √ε, the absorption coefficient is α = 4πk/λ, and the reflectance face on is |(√ε − 1)/(√ε + 1)|². In the table n, k and α are those of the mean of the tensor's diagonal, and R is the mean over its three principal polarisations.

| Energy (eV) | ε₁ xx | ε₁ yy | ε₁ zz | ε₂ xx | ε₂ yy | ε₂ zz | n | k | α (1/µm) | R (%) |
| --- | --- | --- | --- | --- | --- | --- | --- | --- | --- | --- |
| 0.0 | 3.37 | 3.37 | 3.18 | 0.00 | 0.00 | 0.00 | 1.817 | 0.000 | 0.00 | 8.4 |
| 0.5 | 3.37 | 3.37 | 3.18 | 0.00 | 0.00 | 0.00 | 1.819 | 0.000 | 0.00 | 8.4 |
| 1.0 | 3.39 | 3.39 | 3.19 | 0.00 | 0.00 | 0.00 | 1.822 | 0.000 | 0.00 | 8.5 |
| 1.5 | 3.41 | 3.41 | 3.21 | 0.00 | 0.00 | 0.00 | 1.829 | 0.000 | 0.00 | 8.6 |
| 2.0 | 3.45 | 3.45 | 3.24 | 0.00 | 0.00 | 0.00 | 1.838 | 0.000 | 0.00 | 8.7 |
| 2.5 | 3.50 | 3.50 | 3.29 | 0.00 | 0.00 | 0.00 | 1.851 | 0.000 | 0.00 | 8.9 |
| 3.0 | 3.56 | 3.56 | 3.34 | 0.00 | 0.00 | 0.00 | 1.867 | 0.000 | 0.00 | 9.1 |
| 3.5 | 3.64 | 3.64 | 3.41 | 0.00 | 0.00 | 0.00 | 1.888 | 0.000 | 0.00 | 9.5 |
| 4.0 | 3.75 | 3.75 | 3.50 | 0.00 | 0.00 | 0.00 | 1.915 | 0.000 | 0.00 | 9.9 |
| 4.5 | 3.90 | 3.90 | 3.62 | 0.00 | 0.00 | 0.00 | 1.951 | 0.000 | 0.00 | 10.4 |
| 4.6 | 3.93 | 3.93 | 3.65 | 0.00 | 0.00 | 0.00 | 1.959 | 0.000 | 0.00 | 10.5 |
| 4.7 | 3.97 | 3.97 | 3.68 | 0.00 | 0.00 | 0.00 | 1.968 | 0.000 | 0.00 | 10.6 |
| 4.8 | 4.01 | 4.01 | 3.72 | 0.00 | 0.00 | 0.00 | 1.977 | 0.000 | 0.00 | 10.8 |
| 4.9 | 4.05 | 4.05 | 3.75 | 0.00 | 0.00 | 0.00 | 1.988 | 0.000 | 0.00 | 10.9 |
| 5.0 | 4.10 | 4.10 | 3.79 | 0.00 | 0.00 | 0.00 | 1.999 | 0.000 | 0.00 | 11.1 |
| 5.1 | 4.15 | 4.15 | 3.83 | 0.00 | 0.00 | 0.00 | 2.011 | 0.000 | 0.00 | 11.3 |
| 5.2 | 4.21 | 4.21 | 3.88 | 0.00 | 0.00 | 0.00 | 2.024 | 0.000 | 0.00 | 11.5 |
| 5.3 | 4.27 | 4.27 | 3.93 | 0.00 | 0.00 | 0.00 | 2.039 | 0.000 | 0.00 | 11.7 |
| 5.4 | 4.34 | 4.34 | 3.99 | 0.00 | 0.00 | 0.00 | 2.055 | 0.000 | 0.00 | 11.9 |
| 5.5 | 4.43 | 4.43 | 4.07 | 0.00 | 0.00 | 0.00 | 2.075 | 0.000 | 0.00 | 12.2 |
| 5.6 | 4.53 | 4.53 | 4.16 | 0.02 | 0.02 | 0.03 | 2.100 | 0.005 | 0.28 | 12.6 |
| 5.7 | 4.63 | 4.63 | 4.24 | 0.06 | 0.06 | 0.09 | 2.122 | 0.017 | 0.98 | 12.9 |
| 5.8 | 4.72 | 4.72 | 4.27 | 0.09 | 0.09 | 0.12 | 2.138 | 0.023 | 1.36 | 13.1 |
| 5.9 | 4.87 | 4.87 | 4.36 | 0.08 | 0.08 | 0.11 | 2.168 | 0.021 | 1.27 | 13.6 |
| 6.0 | 5.13 | 5.13 | 4.52 | 0.19 | 0.19 | 0.15 | 2.219 | 0.040 | 2.41 | 14.3 |
| 6.1 | 5.24 | 5.24 | 4.68 | 0.49 | 0.49 | 0.29 | 2.249 | 0.094 | 5.81 | 14.8 |
| 6.2 | 5.19 | 5.19 | 4.71 | 0.61 | 0.61 | 0.50 | 2.246 | 0.128 | 8.05 | 14.9 |
| 6.3 | 5.31 | 5.31 | 4.67 | 0.71 | 0.71 | 0.58 | 2.263 | 0.148 | 9.42 | 15.1 |
| 6.4 | 5.37 | 5.37 | 4.74 | 0.98 | 0.98 | 0.65 | 2.280 | 0.191 | 12.36 | 15.5 |
| 6.5 | 5.28 | 5.28 | 4.80 | 1.17 | 1.17 | 0.81 | 2.275 | 0.230 | 15.17 | 15.6 |
| 6.6 | 5.23 | 5.23 | 4.76 | 1.29 | 1.29 | 0.98 | 2.268 | 0.262 | 17.55 | 15.6 |
| 6.7 | 5.15 | 5.15 | 4.68 | 1.37 | 1.37 | 1.03 | 2.252 | 0.279 | 18.95 | 15.4 |
| 6.8 | 5.20 | 5.20 | 4.72 | 1.42 | 1.42 | 1.03 | 2.263 | 0.285 | 19.66 | 15.6 |
| 6.9 | 5.21 | 5.21 | 4.83 | 1.59 | 1.59 | 1.15 | 2.276 | 0.317 | 22.17 | 16.0 |
| 7.0 | 5.20 | 5.20 | 4.87 | 1.71 | 1.71 | 1.36 | 2.282 | 0.350 | 24.84 | 16.2 |
| 7.1 | 5.17 | 5.17 | 4.79 | 1.90 | 1.90 | 1.58 | 2.279 | 0.393 | 28.25 | 16.4 |
| 7.2 | 5.11 | 5.11 | 4.66 | 2.05 | 2.05 | 1.70 | 2.268 | 0.426 | 31.08 | 16.5 |
| 7.3 | 5.07 | 5.07 | 4.59 | 2.25 | 2.25 | 1.79 | 2.265 | 0.463 | 34.27 | 16.7 |
| 7.4 | 4.86 | 4.86 | 4.47 | 2.52 | 2.52 | 1.97 | 2.236 | 0.522 | 39.12 | 16.7 |
| 7.5 | 4.58 | 4.58 | 4.28 | 2.56 | 2.56 | 2.02 | 2.185 | 0.545 | 41.39 | 16.3 |
| 7.6 | 4.43 | 4.43 | 4.12 | 2.63 | 2.63 | 2.09 | 2.157 | 0.568 | 43.75 | 16.1 |
| 7.7 | 4.02 | 4.02 | 3.84 | 2.71 | 2.71 | 2.07 | 2.078 | 0.601 | 46.90 | 15.5 |
| 7.8 | 3.72 | 3.72 | 3.69 | 2.32 | 2.32 | 1.82 | 2.000 | 0.539 | 42.60 | 13.9 |
| 7.9 | 3.81 | 3.81 | 3.73 | 2.05 | 2.05 | 1.68 | 2.004 | 0.481 | 38.51 | 13.4 |
| 8.0 | 3.88 | 3.88 | 3.73 | 1.94 | 1.94 | 1.58 | 2.009 | 0.452 | 36.67 | 13.2 |
| 8.1 | 4.01 | 4.01 | 3.81 | 1.81 | 1.81 | 1.41 | 2.029 | 0.414 | 33.99 | 13.2 |
| 8.2 | 4.18 | 4.18 | 4.05 | 1.87 | 1.87 | 1.39 | 2.074 | 0.412 | 34.23 | 13.8 |
| 8.3 | 4.24 | 4.24 | 4.14 | 1.96 | 1.96 | 1.56 | 2.096 | 0.437 | 36.72 | 14.2 |
| 8.4 | 4.22 | 4.22 | 4.07 | 2.05 | 2.05 | 1.63 | 2.093 | 0.457 | 38.92 | 14.4 |
| 8.5 | 4.21 | 4.21 | 4.06 | 2.11 | 2.11 | 1.55 | 2.091 | 0.460 | 39.64 | 14.4 |
| 8.6 | 4.12 | 4.12 | 4.21 | 2.18 | 2.18 | 1.52 | 2.091 | 0.469 | 40.85 | 14.5 |
| 8.7 | 4.01 | 4.01 | 4.36 | 2.10 | 2.10 | 1.59 | 2.084 | 0.464 | 40.91 | 14.3 |
| 8.8 | 4.06 | 4.06 | 4.50 | 1.96 | 1.96 | 1.72 | 2.100 | 0.447 | 39.88 | 14.4 |
| 8.9 | 4.23 | 4.23 | 4.62 | 2.01 | 2.01 | 1.95 | 2.140 | 0.465 | 41.92 | 15.0 |
| 9.0 | 4.13 | 4.13 | 4.57 | 2.15 | 2.15 | 2.22 | 2.130 | 0.511 | 46.57 | 15.3 |
| 9.1 | 3.96 | 3.96 | 4.51 | 1.95 | 1.95 | 2.35 | 2.096 | 0.497 | 45.82 | 14.7 |
| 9.2 | 4.16 | 4.16 | 4.55 | 1.60 | 1.60 | 2.64 | 2.122 | 0.459 | 42.83 | 14.8 |
| 9.3 | 4.65 | 4.65 | 4.17 | 1.56 | 1.56 | 3.05 | 2.171 | 0.473 | 44.60 | 15.8 |
| 9.4 | 5.01 | 5.01 | 3.65 | 1.86 | 1.86 | 2.93 | 2.194 | 0.505 | 48.11 | 16.4 |
| 9.5 | 5.13 | 5.13 | 3.49 | 2.21 | 2.21 | 2.65 | 2.206 | 0.534 | 51.46 | 16.7 |
| 9.6 | 5.10 | 5.10 | 3.50 | 2.48 | 2.48 | 2.48 | 2.209 | 0.561 | 54.57 | 16.8 |
| 9.7 | 5.10 | 5.10 | 3.52 | 2.66 | 2.66 | 2.37 | 2.215 | 0.579 | 56.89 | 17.0 |
| 9.8 | 5.06 | 5.06 | 3.59 | 2.88 | 2.88 | 2.30 | 2.222 | 0.605 | 60.06 | 17.2 |
| 9.9 | 5.00 | 5.00 | 3.66 | 2.94 | 2.94 | 2.36 | 2.221 | 0.619 | 62.08 | 17.3 |
| 10.0 | 5.13 | 5.13 | 3.60 | 3.08 | 3.08 | 2.42 | 2.242 | 0.638 | 64.66 | 17.8 |
| 10.1 | 5.12 | 5.12 | 3.49 | 3.40 | 3.40 | 2.32 | 2.245 | 0.677 | 69.30 | 18.1 |
| 10.2 | 5.00 | 5.00 | 3.59 | 3.58 | 3.58 | 2.19 | 2.239 | 0.696 | 71.93 | 18.2 |
| 10.3 | 4.96 | 4.96 | 3.67 | 3.71 | 3.71 | 2.14 | 2.244 | 0.710 | 74.17 | 18.4 |
| 10.4 | 5.00 | 5.00 | 3.86 | 3.93 | 3.93 | 2.10 | 2.270 | 0.732 | 77.13 | 19.0 |
| 10.5 | 4.82 | 4.82 | 4.05 | 4.26 | 4.26 | 2.17 | 2.275 | 0.783 | 83.33 | 19.6 |
| 10.6 | 4.77 | 4.77 | 4.28 | 4.33 | 4.33 | 2.36 | 2.291 | 0.802 | 86.13 | 20.1 |
| 10.7 | 4.62 | 4.62 | 4.31 | 4.88 | 4.88 | 2.76 | 2.310 | 0.904 | 97.99 | 21.5 |
| 10.8 | 4.02 | 4.02 | 4.04 | 4.94 | 4.94 | 2.97 | 2.225 | 0.962 | 105.26 | 21.4 |
| 10.9 | 3.86 | 3.86 | 3.88 | 4.76 | 4.76 | 2.93 | 2.185 | 0.950 | 105.01 | 20.9 |
| 11.0 | 3.74 | 3.74 | 3.84 | 4.80 | 4.80 | 2.88 | 2.167 | 0.960 | 107.04 | 20.9 |
| 11.1 | 3.67 | 3.67 | 3.89 | 4.72 | 4.72 | 2.88 | 2.157 | 0.952 | 107.14 | 20.7 |
| 11.2 | 3.73 | 3.73 | 3.93 | 4.78 | 4.78 | 2.92 | 2.171 | 0.958 | 108.72 | 20.9 |
| 11.3 | 3.87 | 3.87 | 3.95 | 5.04 | 5.04 | 3.01 | 2.207 | 0.988 | 113.14 | 21.6 |
| 11.4 | 3.60 | 3.60 | 4.02 | 5.65 | 5.65 | 3.02 | 2.214 | 1.077 | 124.48 | 23.0 |
| 11.5 | 2.88 | 2.88 | 4.12 | 5.87 | 5.87 | 3.19 | 2.151 | 1.156 | 134.75 | 23.9 |
| 11.6 | 2.22 | 2.22 | 4.15 | 5.44 | 5.44 | 3.34 | 2.050 | 1.157 | 136.04 | 23.6 |
| 11.7 | 2.41 | 2.41 | 4.12 | 4.90 | 4.90 | 3.59 | 2.044 | 1.093 | 129.62 | 22.4 |
| 11.8 | 2.65 | 2.65 | 3.98 | 5.19 | 5.19 | 3.65 | 2.085 | 1.120 | 133.97 | 22.9 |
| 11.9 | 2.32 | 2.32 | 4.08 | 5.45 | 5.45 | 3.71 | 2.072 | 1.176 | 141.81 | 23.9 |
| 12.0 | 1.92 | 1.92 | 4.14 | 5.31 | 5.31 | 3.96 | 2.025 | 1.201 | 146.03 | 24.3 |
| 12.1 | 1.96 | 1.96 | 4.11 | 5.02 | 5.02 | 4.16 | 2.014 | 1.175 | 144.04 | 23.7 |
| 12.2 | 2.11 | 2.11 | 4.17 | 5.26 | 5.26 | 4.57 | 2.068 | 1.217 | 150.46 | 24.6 |
| 12.3 | 1.83 | 1.83 | 3.78 | 5.52 | 5.52 | 5.01 | 2.047 | 1.307 | 162.89 | 26.0 |
| 12.4 | 1.45 | 1.45 | 3.39 | 5.64 | 5.64 | 5.12 | 1.993 | 1.371 | 172.32 | 26.9 |
| 12.5 | 1.02 | 1.02 | 3.07 | 5.52 | 5.52 | 5.07 | 1.915 | 1.402 | 177.58 | 27.3 |
| 12.6 | 0.79 | 0.79 | 3.11 | 5.31 | 5.31 | 5.09 | 1.875 | 1.396 | 178.33 | 27.3 |
| 12.7 | 0.62 | 0.62 | 2.84 | 5.20 | 5.20 | 5.53 | 1.849 | 1.436 | 184.81 | 28.0 |
| 12.8 | 0.41 | 0.41 | 2.21 | 5.07 | 5.07 | 5.64 | 1.784 | 1.473 | 191.16 | 28.6 |
| 12.9 | 0.19 | 0.19 | 1.58 | 4.92 | 4.92 | 5.29 | 1.694 | 1.488 | 194.61 | 28.8 |
| 13.0 | 0.01 | 0.01 | 1.59 | 4.65 | 4.65 | 4.62 | 1.613 | 1.438 | 189.47 | 27.9 |
| 13.1 | 0.04 | 0.04 | 1.93 | 4.45 | 4.45 | 4.52 | 1.612 | 1.389 | 184.36 | 27.1 |
| 13.2 | -0.12 | -0.12 | 2.10 | 4.47 | 4.47 | 4.67 | 1.613 | 1.407 | 188.27 | 27.8 |
| 13.3 | -0.38 | -0.38 | 2.12 | 4.22 | 4.22 | 4.87 | 1.567 | 1.415 | 190.76 | 28.5 |
| 13.4 | -0.51 | -0.51 | 2.16 | 3.89 | 3.89 | 5.16 | 1.535 | 1.405 | 190.84 | 28.8 |
| 13.5 | -0.44 | -0.44 | 2.01 | 3.50 | 3.50 | 5.71 | 1.522 | 1.392 | 190.49 | 28.6 |
| 13.6 | -0.23 | -0.23 | 1.20 | 3.36 | 3.36 | 6.24 | 1.512 | 1.428 | 196.83 | 28.3 |
| 13.7 | -0.19 | -0.19 | 0.26 | 3.34 | 3.34 | 5.85 | 1.439 | 1.452 | 201.63 | 28.6 |
| 13.8 | -0.25 | -0.25 | 0.06 | 3.21 | 3.21 | 5.37 | 1.376 | 1.428 | 199.70 | 28.4 |
| 13.9 | -0.17 | -0.17 | -0.18 | 2.99 | 2.99 | 5.17 | 1.332 | 1.396 | 196.72 | 27.7 |
| 14.0 | -0.01 | -0.01 | -0.44 | 2.91 | 2.91 | 4.92 | 1.310 | 1.367 | 193.97 | 26.8 |
| 14.1 | 0.08 | 0.08 | -0.71 | 2.93 | 2.93 | 4.49 | 1.279 | 1.350 | 192.89 | 26.6 |
| 14.2 | 0.08 | 0.08 | -0.60 | 2.92 | 2.92 | 4.11 | 1.260 | 1.316 | 189.37 | 26.0 |
| 14.3 | 0.11 | 0.11 | -0.70 | 2.88 | 2.88 | 4.09 | 1.251 | 1.313 | 190.27 | 25.9 |
| 14.4 | 0.12 | 0.12 | -0.94 | 2.85 | 2.85 | 3.56 | 1.197 | 1.290 | 188.32 | 26.1 |
| 14.5 | 0.17 | 0.17 | -0.56 | 2.85 | 2.85 | 3.13 | 1.198 | 1.228 | 180.44 | 24.5 |
| 14.6 | 0.12 | 0.12 | -0.31 | 2.88 | 2.88 | 3.17 | 1.215 | 1.225 | 181.30 | 24.1 |
| 14.7 | 0.09 | 0.09 | -0.20 | 2.78 | 2.78 | 3.12 | 1.201 | 1.204 | 179.39 | 23.6 |
| 14.8 | 0.15 | 0.15 | -0.05 | 2.79 | 2.79 | 3.32 | 1.234 | 1.201 | 180.16 | 23.2 |
| 14.9 | 0.06 | 0.06 | -0.38 | 2.80 | 2.80 | 3.47 | 1.212 | 1.248 | 188.43 | 24.7 |
| 15.0 | 0.02 | 0.02 | -0.57 | 2.68 | 2.68 | 3.20 | 1.158 | 1.232 | 187.34 | 24.9 |
| 15.1 | 0.08 | 0.08 | -0.58 | 2.63 | 2.63 | 3.06 | 1.148 | 1.208 | 184.91 | 24.4 |
| 15.2 | 0.10 | 0.10 | -0.67 | 2.65 | 2.65 | 2.93 | 1.137 | 1.206 | 185.75 | 24.5 |
| 15.3 | 0.03 | 0.03 | -0.74 | 2.68 | 2.68 | 2.69 | 1.111 | 1.209 | 187.46 | 25.1 |
| 15.4 | -0.07 | -0.07 | -0.65 | 2.60 | 2.60 | 2.45 | 1.071 | 1.189 | 185.54 | 25.1 |
| 15.5 | -0.06 | -0.06 | -0.54 | 2.48 | 2.48 | 2.35 | 1.057 | 1.155 | 181.44 | 24.2 |
| 16.0 | -0.04 | -0.04 | -0.16 | 2.17 | 2.17 | 1.78 | 0.990 | 1.030 | 166.97 | 21.2 |
| 16.5 | -0.01 | -0.01 | 0.20 | 1.97 | 1.97 | 1.74 | 0.987 | 0.958 | 160.16 | 18.8 |
| 17.0 | 0.19 | 0.19 | 0.35 | 1.96 | 1.96 | 1.91 | 1.050 | 0.927 | 159.66 | 17.0 |
| 17.5 | 0.33 | 0.33 | 0.55 | 1.86 | 1.86 | 1.69 | 1.060 | 0.850 | 150.77 | 14.6 |
| 18.0 | 0.27 | 0.27 | 0.68 | 2.01 | 2.01 | 2.24 | 1.125 | 0.928 | 169.38 | 16.5 |
| 18.5 | -0.07 | -0.07 | 0.12 | 2.11 | 2.11 | 2.17 | 1.030 | 1.034 | 193.87 | 20.7 |
| 19.0 | -0.17 | -0.17 | -0.04 | 1.72 | 1.72 | 2.15 | 0.932 | 0.998 | 192.15 | 21.3 |
| 19.5 | -0.08 | -0.08 | -0.17 | 1.61 | 1.61 | 1.82 | 0.886 | 0.947 | 187.16 | 20.4 |
| 20.0 | -0.10 | -0.10 | 0.00 | 1.45 | 1.45 | 1.63 | 0.850 | 0.887 | 179.88 | 19.3 |
| 20.5 | -0.10 | -0.10 | -0.07 | 1.36 | 1.36 | 1.52 | 0.816 | 0.868 | 180.34 | 19.5 |
| 21.0 | 0.05 | 0.05 | 0.00 | 1.26 | 1.26 | 1.44 | 0.823 | 0.803 | 170.97 | 17.0 |
| 21.5 | -0.01 | -0.01 | 0.09 | 1.40 | 1.40 | 1.65 | 0.868 | 0.855 | 186.22 | 17.8 |
| 22.0 | -0.03 | -0.03 | -0.52 | 1.19 | 1.19 | 1.52 | 0.749 | 0.867 | 193.36 | 21.2 |
| 22.5 | -0.08 | -0.08 | -0.41 | 1.25 | 1.25 | 1.23 | 0.729 | 0.852 | 194.24 | 21.6 |
| 23.0 | -0.11 | -0.11 | -0.31 | 1.19 | 1.19 | 0.99 | 0.694 | 0.811 | 189.11 | 21.7 |
| 23.5 | -0.19 | -0.19 | -0.34 | 1.09 | 1.09 | 1.01 | 0.651 | 0.816 | 194.45 | 23.3 |
| 24.0 | -0.17 | -0.17 | -0.34 | 0.97 | 0.97 | 0.84 | 0.603 | 0.766 | 186.42 | 23.8 |
| 24.5 | -0.15 | -0.15 | -0.21 | 0.88 | 0.88 | 0.71 | 0.581 | 0.712 | 176.72 | 22.9 |
| 25.0 | -0.24 | -0.24 | -0.16 | 0.74 | 0.74 | 0.64 | 0.512 | 0.692 | 175.29 | 25.9 |

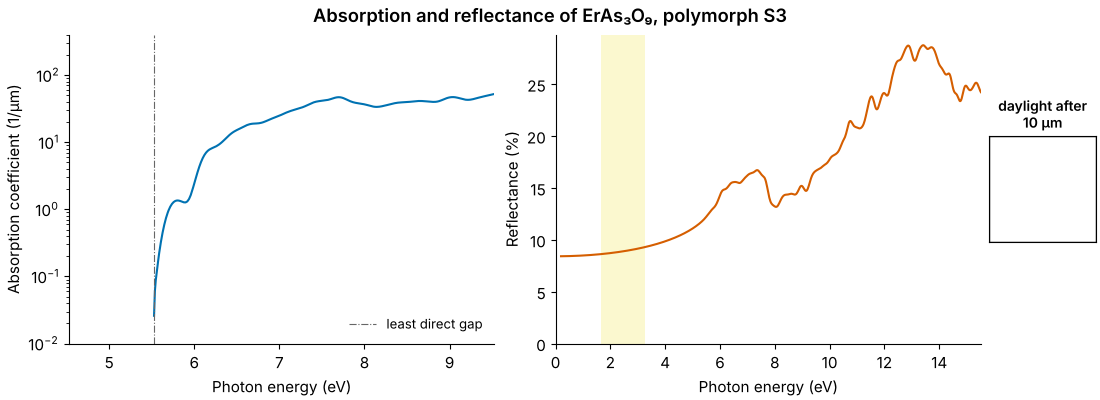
The absorption coefficient of the mean permittivity (left), and the reflectance face on as a mean over polarisations, smoothed by 0.05 eV (middle), moved up by 1.33 eV to HSE06's gap. Yellow marks the visible range. The square is the colour of daylight after 10 µm of the crystal, with no loss to reflection.

Daylight that has passed 10 µm of the crystal has the CIELAB coordinates L* 100, a* 0, b* 0, which is colourless. With no shift it has L* 100, a* 0, b* 0, which is colourless. Daylight and the eye are the CIE's standards, D65 and the observer of 1931.

These are the most prominent peaks of the mean ε₂ between bands below 16 eV, after smoothing by 0.1 eV. The shares are those of the transitions within 0.25 eV of each, by the shells on which they start and end.

| Energy (eV) | ε₂ | Largest shares |
| --- | --- | --- |
| 7.60 | 2.42 | O p → O p 36%, O p → As s 27% and O p → Er d 13% |
| 12.42 | 5.38 | O p → As p 22%, O p → O p 19% and O p → Er d 16% |

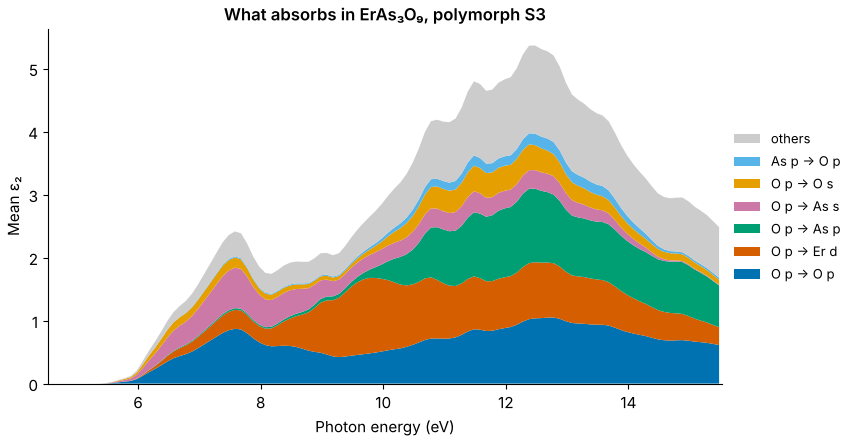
The mean ε₂, moved up by 1.33 eV to HSE06's gap, smoothed by 0.1 eV and split by the shells on which its transitions start and end. The shares are those at the coarser mesh's points, by the states' weights in the atoms' spheres.

#### Energy loss and films

A fast electron loses energy in proportion to −Im(1/ε), which peaks at a plasmon, where ε₁ passes through zero. A peak at which ε₁ stays far from zero comes from transitions between bands, and the main plasmon can lie above the range shown. Local fields, which are left out, move such peaks, and transitions above 30 eV count here only by their static part. The curve is highest near the end of its range, and isn't reliable there, since local fields can damp such a rise strongly and the calculated bands are running out.

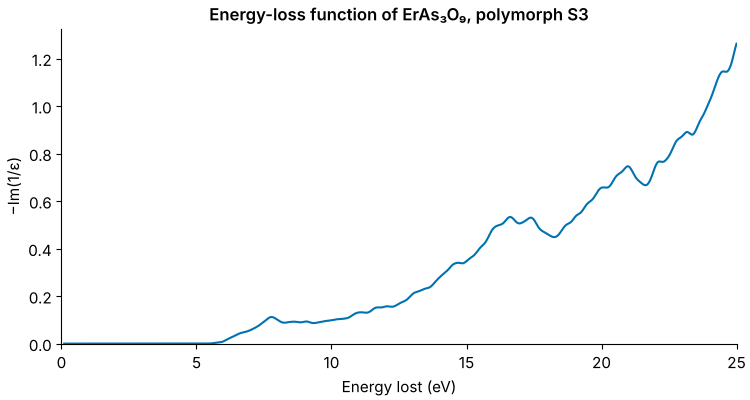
The loss function of the mean permittivity, as fast electrons would see it at small angles, moved up by 1.33 eV to HSE06's gap, smoothed by 0.1 eV.

A free-standing film of thickness d passes the share |(1 − r²) e^(iδ) / (1 − r² e^(2iδ))|² of the light, with r = (√ε − 1)/(√ε + 1) and δ = 2π √ε d/λ. The table gives it in %, for the mean permittivity.

| Wavelength (nm) | 50 nm | 200 nm | 1000 nm |
| --- | --- | --- | --- |
| 193 | 38.5 | 5.2 | 0.0 |
| 248 | 84.5 | 81.0 | 93.1 |
| 355 | 68.6 | 93.5 | 72.4 |
| 405 | 69.5 | 91.3 | 83.4 |
| 486 | 72.8 | 70.0 | 73.0 |
| 589 | 77.5 | 82.6 | 82.6 |
| 656 | 80.2 | 94.7 | 72.5 |
| 1064 | 90.3 | 77.9 | 72.1 |
| 1550 | 95.0 | 71.4 | 75.8 |
| 2500 | 98.0 | 79.8 | 71.7 |

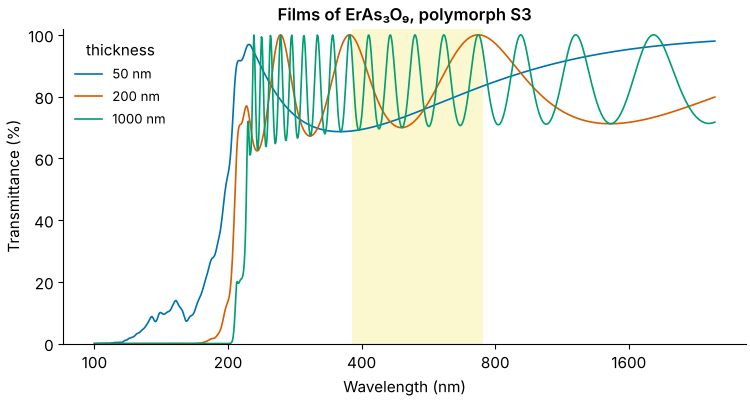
The transmittance of free-standing films of fine grains, with their interference fringes, moved up by 1.33 eV to HSE06's gap. Yellow marks the visible range.

#### Refractive index

Under the gap the principal indices are the roots of the tensor's eigenvalues, and the birefringence is the greatest less the least. The lattice's part, which lowers the index in the infrared, is left out.

| Wavelength (nm) | Least | Middle | Greatest | Mean | Birefringence |
| --- | --- | --- | --- | --- | --- |
| 248 | 1.947 | 2.024 | 2.024 | 1.998 | 0.078 |
| 355 | 1.847 | 1.909 | 1.909 | 1.888 | 0.062 |
| 405 | 1.830 | 1.889 | 1.889 | 1.869 | 0.060 |
| 486 | 1.814 | 1.871 | 1.871 | 1.852 | 0.057 |
| 589 | 1.803 | 1.859 | 1.859 | 1.840 | 0.056 |
| 656 | 1.799 | 1.854 | 1.854 | 1.836 | 0.055 |
| 1064 | 1.788 | 1.842 | 1.842 | 1.824 | 0.054 |
| 1550 | 1.785 | 1.838 | 1.838 | 1.820 | 0.053 |
| 2500 | 1.783 | 1.836 | 1.836 | 1.818 | 0.053 |
| 5000 | 1.782 | 1.835 | 1.835 | 1.817 | 0.053 |

The Abbe number is (n₅₈₉ − 1)/(n₄₈₆ − n₆₅₆) = 0.8405/0.01645 = 51. Infrared phonons and excitons, which are missing, would both lower it.

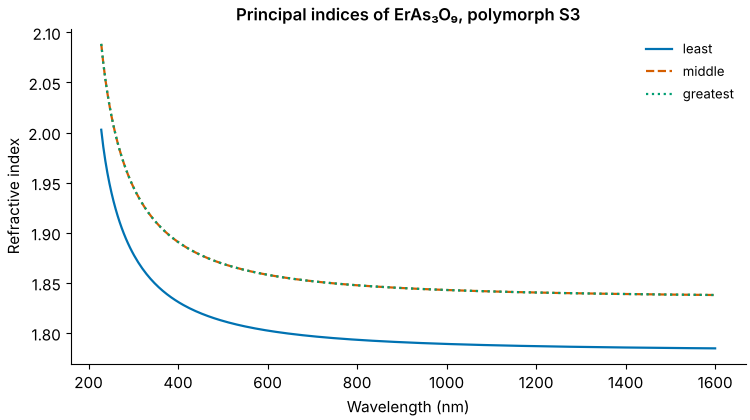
The three principal refractive indices where the crystal doesn't absorb by direct transitions, moved up by 1.33 eV to HSE06's gap. The lattice's part is left out.

Up to 4.15 eV the mean permittivity fits Sellmeier's form n² = 1.9390 + 1.3640 λ²/(λ² − 0.02031), with λ in µm, and misses by 1.9e-04 as a root mean square. From it come the group index, n − λ dn/dλ, and the dispersion of the group velocity, λ³/(2πc²) d²n/dλ². The lattice's part, which turns the dispersion negative in the infrared, is left out.

| Wavelength (nm) | Index | Group index | Dispersion (fs²/mm) |
| --- | --- | --- | --- |
| 355 | 1.888 | 2.054 | 383 |
| 405 | 1.870 | 1.987 | 296 |
| 486 | 1.852 | 1.928 | 218 |
| 589 | 1.841 | 1.890 | 165 |
| 656 | 1.836 | 1.875 | 143 |
| 1064 | 1.824 | 1.838 | 80 |
| 1550 | 1.821 | 1.827 | 54 |
| 2500 | 1.819 | 1.821 | 33 |

#### Excitons

The gap is indirect, so this is the exciton between the two band edges, and not the one that light makes directly. The band structure's run gave the edges' curvatures along x, y and z, as inverse masses in units of the free electron's: 0.094, 0.152, 0.021 for holes and 2.404, 2.404, 1.743 for electrons. Their means are 0.089 and 2.184, so the reduced mass is μ = 1/(0.089 + 2.184) = 0.440. With the electronic permittivity ε = 3.30, the hydrogen model binds an exciton by 13.606 eV × μ/ε² = 549 meV, at a radius of 0.529 Å × ε/μ = 4.0 Å. That radius is under 8 Å, the least at which the model is trusted here, so the number only says that the exciton is tightly bound.

#### Error bars

Each value was found again from the coarser mesh's spectrum, and with the gap raised by its own error bar. Its error bar is the root of the sum of the two changes' squares. That covers the sampling of the Brillouin zone alone. The last column has each value with r²SCAN+rVV10's own gap, and so shows how much it hangs on the functional. Neither covers excitons, local fields or the lattice's motion.

|  | Finer mesh | Coarser mesh | Gap raised by its error bar | ± | With no shift |
| --- | --- | --- | --- | --- | --- |
| Mean electronic permittivity after the shift | 3.303 | 3.302 | 3.302 | 0.001 | 3.595 |
| Least principal permittivity | 3.175 | 3.175 | 3.175 | 0.001 | 3.444 |
| Greatest principal permittivity | 3.367 | 3.366 | 3.366 | 0.001 | 3.670 |
| Mean index at 589 nm | 1.8405 | 1.8404 | 1.8403 | 0.0002 | 1.9323 |
| Birefringence at 589 nm without local fields | 0.0558 | 0.0558 | 0.0558 | 0.0001 | 0.0653 |
| Abbe number | 51.1 | 51.1 | 51.1 | 0.0 | 34.6 |
| Energy at which absorption first reaches 1 per µm (eV) | 5.703 | 5.756 | 5.706 | 0.052 | 4.439 |
| Absorption 0.5 eV above the least direct gap (1/µm) | 3.21 | 2.43 | 3.21 | 0.78 | 2.46 |
| Absorption 1 eV above the least direct gap (1/µm) | 15.78 | 17.04 | 15.79 | 1.25 | 12.43 |
| Reflectance at 589 nm (%) | 8.76 | 8.75 | 8.75 | 0.00 | 10.11 |

The error bar of HSE06's gaps is the 0.0028 eV between its two meshes, and covers the mesh alone.

#### Limits

The least gap is 0.11 eV under the least direct one, and absorption between the two, which needs a phonon, is left out.

The shift rests on HSE06. Another hybrid can give another gap, which the error bars don't cover.

The exciton's radius is too small for the hydrogen model, so its binding is only a rough size.

Local fields differ between the axes, so they can change the birefringence by far more than its error bar here. A self-consistent response to a field includes them, and this spectrum doesn't.

Gaussians at a few k-points give the absorption just above the edge as separate bumps, and what they spill under the least direct gap is cut from ε₂ but kept in ε₁. So the onset and any thin film's efficiency are rough.



Further known sources of error: the limited number of empty bands.

## Carrier masses of ErAs3O9 (S3)

The bands are VASP's, in r²SCAN, with a Hubbard U where the polymorph has one.

The values are those of state S3, which stands for the polymorph.

### The bands

The cell, in Å, is the one relaxed in r²SCAN+rVV10, with 52 atoms. Tensors below are in its Cartesian frame, directions in square brackets are the nearest short multiples of its vectors, within 8°, and k-points are fractions of its reciprocal vectors.

```
   -4.1775     7.2356     0.0000
    4.1775     7.2356     0.0000
   -4.1775    -2.4119    -9.7632
```

The density was found in r²SCAN without spin–orbit coupling, in VASP, with plane waves to 500 eV on a 4×4×4 mesh. rVV10, which serves the forces, is left out.

VASP printed these iterations, with the energy, its change and the residuals:

```
       N       E                     dE             d eps       ncg     rms          rms(c)
DAV:   1    -0.624308298378E+03   -0.62431E+03   -0.11022E+01 11154   0.178E+01    0.374E+00
DAV:   2    -0.624383014047E+03   -0.74716E-01   -0.10825E+00 12369   0.461E+00    0.222E+00
DAV:   3    -0.624371850855E+03    0.11163E-01   -0.17239E-01 12945   0.228E+00    0.791E-01
DAV:   4    -0.624370967111E+03    0.88374E-03   -0.25124E-02 11523   0.103E+00    0.373E-01
DAV:   5    -0.624369007803E+03    0.19593E-02   -0.81106E-03 10668   0.491E-01    0.525E-02
DAV:   6    -0.624369245421E+03   -0.23762E-03   -0.26284E-03 10353   0.231E-01    0.412E-02
DAV:   7    -0.624369294660E+03   -0.49238E-04   -0.16131E-04  5871   0.102E-01    0.148E-02
DAV:   8    -0.624369313560E+03   -0.18900E-04   -0.58834E-05  5304   0.728E-02    0.188E-02
DAV:   9    -0.624369313421E+03    0.13893E-06   -0.39306E-05  5304   0.650E-02
   1 F= -.62436931E+03 E0= -.62436931E+03  d E =-.190331E-34
```

Transport needs the bands' slopes within a few kT of each edge, which a uniform mesh smooths over where a valley is narrow. So the levels were found on a 6×6×6 mesh, and its spacing was then halved, up to three times, wherever a band bends sharply near an edge. That gave 40 distinct k-points, 32 of them on the uniform mesh. 29 valence and 6 conduction bands come within 1.2 eV of the edges, and BoltzTraP2 fitted each by a Fourier series that reaches 108 Å in real space. The density, the levels and the fit took 2448 s on 60 CPUs (AMD EPYC).

These are the levels in eV that VASP returned at those k-points, beginning with the nearest to either edge. V1 is the highest valence level and C1 the lowest conduction level.

| k | V3 | V2 | V1 | C1 | C2 | C3 |
| --- | --- | --- | --- | --- | --- | --- |
| (0, 0, 0) | 1.8596 | 1.9013 | 1.9014 | 6.1259 | 6.7610 | 6.7611 |
| (0.333, −0.333, 0) | 1.8916 | 1.9055 | 2.0155 | 6.9834 | 6.9955 | 7.1943 |
| (0.333, −0.333, 0.167) | 1.8864 | 1.9088 | 2.0154 | 6.9843 | 6.9945 | 7.2009 |
| (0.167, 0.5, −0.333) | 1.8944 | 1.9401 | 2.0091 | 6.9111 | 6.9611 | 7.1857 |
| (0.167, 0.5, 0.5) | 1.8994 | 1.9450 | 2.0088 | 6.9352 | 6.9887 | 7.1485 |
| (0.167, 0.5, −0.167) | 1.8767 | 1.9407 | 2.0066 | 6.8645 | 6.9687 | 7.1861 |
| (0.167, 0.5, 0.333) | 1.8835 | 1.9549 | 2.0063 | 6.9113 | 7.0206 | 7.1051 |
| (0.167, 0.5, 0) | 1.8930 | 1.9389 | 2.0049 | 6.8421 | 7.0052 | 7.1659 |
| (0.167, 0.5, 0.167) | 1.8825 | 1.9506 | 2.0047 | 6.8626 | 7.0327 | 7.1151 |
| (0, 0.5, 0.5) | 1.9113 | 1.9808 | 2.0033 | 6.9475 | 7.0188 | 7.1607 |
| (0, 0.5, 0) | 1.8859 | 1.9691 | 1.9989 | 6.7800 | 7.1163 | 7.1649 |
| (0, 0.5, 0.333) | 1.9011 | 1.9870 | 1.9975 | 6.8903 | 7.0288 | 7.1768 |
| (0, 0, 0.083) | 1.8582 | 1.9013 | 1.9014 | 6.1445 | 6.7704 | 6.7705 |
| (0, 0.5, 0.167) | 1.8841 | 1.9814 | 1.9955 | 6.8112 | 7.0682 | 7.1773 |
| (0, 0.333, −0.333) | 1.9094 | 1.9663 | 1.9864 | 6.7078 | 6.9178 | 7.1170 |
| (0, 0.333, 0.5) | 1.8988 | 1.9756 | 1.9855 | 6.7672 | 7.0430 | 7.0876 |
| (0.167, 0.333, −0.167) | 1.8858 | 1.9329 | 1.9823 | 6.5850 | 6.8362 | 7.0682 |
| (0, 0.333, 0.333) | 1.8861 | 1.9782 | 1.9817 | 6.8229 | 7.0072 | 7.0294 |
| (0.167, 0.333, 0) | 1.8918 | 1.9403 | 1.9805 | 6.6271 | 6.8439 | 7.1122 |
| (0, 0.333, 0.167) | 1.8873 | 1.9679 | 1.9804 | 6.8029 | 6.8783 | 7.0592 |
| (0.167, 0.333, 0.167) | 1.8904 | 1.9517 | 1.9786 | 6.7357 | 6.8745 | 7.0594 |
| (0.167, 0.333, 0.333) | 1.8874 | 1.9560 | 1.9784 | 6.8483 | 6.8716 | 7.0226 |
| (0, 0.333, −0.167) | 1.9023 | 1.9670 | 1.9782 | 6.6991 | 6.8241 | 7.1717 |
| (0, 0.333, 0) | 1.8880 | 1.9665 | 1.9742 | 6.7565 | 6.7905 | 7.1293 |
| (0, 0.083, −0.083) | 1.8668 | 1.9098 | 1.9127 | 6.1746 | 6.7720 | 6.7878 |
| (0, 0.083, 0) | 1.8678 | 1.9058 | 1.9151 | 6.1804 | 6.7644 | 6.8014 |
| (0, 0, 0.167) | 1.8545 | 1.9000 | 1.9001 | 6.1982 | 6.7983 | 6.7983 |
| (0, 0.167, 0.167) | 1.8842 | 1.9205 | 1.9406 | 6.4619 | 6.8082 | 7.0040 |
| (0, 0.167, 0) | 1.8833 | 1.9198 | 1.9398 | 6.3289 | 6.7728 | 6.9173 |
| (0, 0.167, 0.333) | 1.8787 | 1.9291 | 1.9387 | 6.6633 | 6.7902 | 6.9426 |
| (0, 0.167, −0.167) | 1.8840 | 1.9284 | 1.9381 | 6.3091 | 6.8040 | 6.8641 |
| (0, 0.083, −0.167) | 1.8647 | 1.9103 | 1.9131 | 6.2040 | 6.7926 | 6.7978 |
| (0, 0.167, 0.5) | 1.8749 | 1.9361 | 1.9376 | 6.5888 | 6.8748 | 6.9555 |
| (0, 0.167, −0.333) | 1.8742 | 1.9365 | 1.9376 | 6.4079 | 6.8785 | 6.8988 |
| (0, 0.083, 0.083) | 1.8713 | 1.9021 | 1.9168 | 6.2210 | 6.7754 | 6.8330 |
| (0, 0.083, 0.167) | 1.8727 | 1.8994 | 1.9174 | 6.2926 | 6.8039 | 6.8807 |
| (0, 0.083, −0.25) | 1.8659 | 1.9082 | 1.9147 | 6.2659 | 6.8156 | 6.8404 |
| (0, 0, 0.25) | 1.8506 | 1.8978 | 1.8979 | 6.2823 | 6.8430 | 6.8431 |
| (0, 0, 0.333) | 1.8499 | 1.8952 | 1.8954 | 6.3888 | 6.8763 | 6.9024 |
| (0, 0, 0.5) | 1.8464 | 1.8923 | 1.8924 | 6.6244 | 6.6503 | 7.0216 |

BoltzTraP2 returned 2.0159 eV for the valence band's top and 6.1259 eV for the conduction band's bottom. Their difference is a gap of 4.110 eV, against 4.091 eV in the run that relaxed the cell, which had rVV10 and other settings. The gap is left as it is, with no hybrid's correction.

A series can swing between its points, so 40 further k-points beside the edges were calculated and kept out of the fit:

| k | V1 calculated | V1 fitted | C1 calculated | C1 fitted |
| --- | --- | --- | --- | --- |
| (−0.012, −0.017, −0.002) | 1.9019 | 1.9018 | 6.1277 | 6.1277 |
| (−0.009, 0.017, −0.007) | 1.9027 | 1.9024 | 6.1297 | 6.1298 |
| (0.032, 0.048, −0.063) | 1.9056 | 1.9051 | 6.1428 | 6.1431 |
| (0.059, 0.127, −0.03) | 1.9218 | 1.9213 | 6.2091 | 6.2086 |
| (−0.012, −0.017, 0.164) | 1.9019 | 1.9009 | 6.1919 | 6.1917 |
| (−0.009, 0.017, 0.159) | 1.9029 | 1.9017 | 6.2078 | 6.2082 |
| (0.032, 0.048, 0.103) | 1.9061 | 1.9050 | 6.1788 | 6.1788 |
| (0.059, 0.127, 0.136) | 1.9244 | 1.9241 | 6.3026 | 6.3017 |
| (−0.012, −0.017, 0.331) | 1.8976 | 1.8963 | 6.3770 | 6.3755 |
| (−0.009, 0.017, 0.326) | 1.8985 | 1.8967 | 6.4016 | 6.4044 |
| (0.032, 0.048, 0.27) | 1.9040 | 1.9017 | 6.3428 | 6.3407 |
| (0.059, 0.127, 0.303) | 1.9224 | 1.9191 | 6.4961 | 6.5061 |
| (−0.012, 0.15, −0.002) | 1.9369 | 1.9368 | 6.3052 | 6.3043 |
| (−0.009, 0.184, −0.007) | 1.9457 | 1.9458 | 6.3758 | 6.3790 |
| (0.032, 0.215, −0.063) | 1.9498 | 1.9493 | 6.3822 | 6.3855 |
| (0.059, 0.294, −0.03) | 1.9676 | 1.9668 | 6.5701 | 6.5860 |
| (−0.012, 0.15, −0.169) | 1.9346 | 1.9346 | 6.2921 | 6.2919 |
| (−0.009, 0.184, −0.174) | 1.9457 | 1.9455 | 6.3521 | 6.3527 |
| (0.032, 0.215, −0.23) | 1.9505 | 1.9497 | 6.3929 | 6.3944 |
| (0.059, 0.294, −0.197) | 1.9723 | 1.9710 | 6.5358 | 6.5395 |
| (0.155, 0.483, 0.331) | 2.0043 | 2.0042 | 6.9005 | 6.9007 |
| (0.158, −0.483, 0.326) | 2.0075 | 2.0072 | 6.9104 | 6.9171 |
| (0.199, −0.452, 0.27) | 2.0098 | 2.0104 | 6.9155 | 6.9222 |
| (0.226, −0.373, 0.303) | 2.0137 | 2.0139 | 6.9414 | 6.9647 |
| (0.155, 0.483, 0.498) | 2.0071 | 2.0070 | 6.9175 | 6.9171 |
| (0.158, −0.483, 0.493) | 2.0100 | 2.0096 | 6.9505 | 6.9568 |
| (0.199, −0.452, 0.437) | 2.0120 | 2.0119 | 6.9680 | 6.9681 |
| (0.226, −0.373, 0.47) | 2.0148 | 2.0145 | 6.9874 | 6.9782 |
| (0.155, 0.483, −0.336) | 2.0076 | 2.0074 | 6.8977 | 6.8927 |
| (0.158, −0.483, −0.341) | 2.0099 | 2.0092 | 6.9220 | 6.9296 |
| (0.199, −0.452, −0.397) | 2.0129 | 2.0129 | 6.9524 | 6.9708 |
| (0.226, −0.373, −0.364) | 2.0138 | 2.0137 | 6.9631 | 6.9769 |
| (0.322, −0.35, −0.002) | 2.0153 | 2.0153 | 6.9741 | 6.9780 |
| (0.325, −0.316, −0.007) | 2.0152 | 2.0153 | 6.9771 | 6.9787 |
| (0.365, −0.285, −0.063) | 2.0152 | 2.0155 | 6.9672 | 6.9819 |
| (0.392, −0.206, −0.03) | 2.0134 | 2.0131 | 6.9578 | 6.9770 |
| (0.322, −0.35, 0.164) | 2.0151 | 2.0153 | 6.9790 | 6.9767 |
| (0.325, −0.316, 0.159) | 2.0156 | 2.0154 | 6.9778 | 6.9893 |
| (0.365, −0.285, 0.103) | 2.0157 | 2.0154 | 6.9877 | 6.9842 |
| (0.392, −0.206, 0.136) | 2.0143 | 2.0139 | 6.9853 | 6.9802 |

Over all the bands, weighted by how near each level is to its edge, the root mean square miss is 2.0 meV. The series doesn't overshoot the calculated edges.

### Valleys and band edges

A valley is a minimum of a band's distance from the gap. Minima with a barrier of under 15 meV between them count as one valley, which is placed at a point of symmetry if it holds one, and its depth is that of its lowest point. These lie within 0.3 eV of their edge. Copies are those that symmetry makes, less any that are joined in that way, and more copies or bands hold more carriers at the same energy.

| Carriers | k | Depth (eV) | Copies | Bands |
| --- | --- | --- | --- | --- |
| holes | (0, 0.5, 0.5) | 0.000 | 1 | 1 |
| holes | (0, 0.5, 0.5) | 0.028 | 3 | 1 |
| holes | (0.5, 0, 0) | 0.103 | 3 | 1 |
| holes | (0, 0.5, 0) | 0.128 | 1 | 1 |
| holes | (0, 0, 0.5) | 0.167 | 1 | 1 |
| holes | (0, 0.5, 0) | 0.168 | 1 | 1 |
| holes | (0, −0.367, 0.267) | 0.192 | 4 | 1 |
| holes | (0, 0, 0.5) | 0.225 | 1 | 1 |
| holes | (0, 0, 0) | 0.242 | 1 | 1 |
| holes | (−0.333, 0.35, −0.183) | 0.283 | 2 | 1 |
| electrons | (0, 0, 0) | 0.000 | 1 | 1 |

The highest valence band is 0.12 eV wide among the calculated points, and the lowest conduction band 0.86 eV.

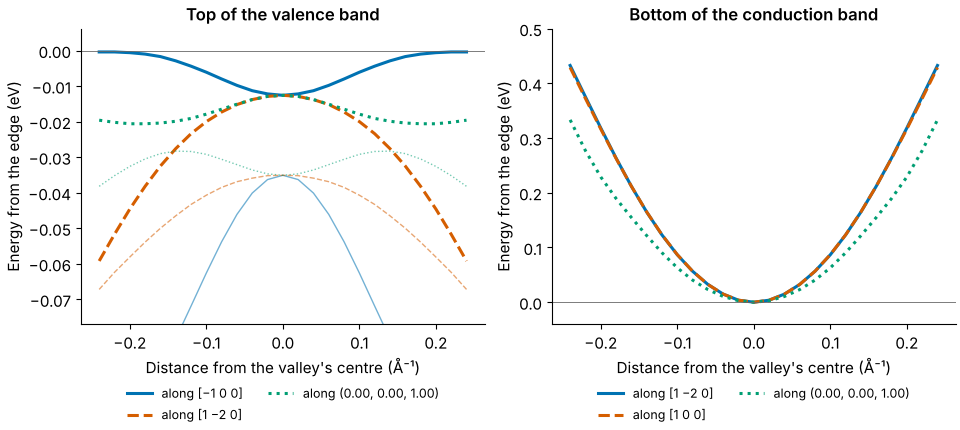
The interpolated bands of ErAs3O9 (S3) near each edge, in r²SCAN, along the three principal axes of that side's conductivity. Thick lines are the band at the edge, and thin ones any of the next three that come into view. The two panels have their own scales.

The band at the holes' edge, in eV from that edge, through k = (0, 0.5, 0.5):

| Distance (Å⁻¹) | Along [−1 0 0] | Along [1 −2 0] | Along (0.00, 0.00, 1.00) |
| --- | --- | --- | --- |
| −0.24 | −0.0004 | −0.0592 | −0.0196 |
| −0.22 | −0.0004 | −0.0517 | −0.0202 |
| −0.20 | −0.0006 | −0.0446 | −0.0206 |
| −0.18 | −0.0010 | −0.0382 | −0.0206 |
| −0.16 | −0.0017 | −0.0325 | −0.0204 |
| −0.14 | −0.0029 | −0.0276 | −0.0199 |
| −0.12 | −0.0044 | −0.0234 | −0.0191 |
| −0.10 | −0.0061 | −0.0200 | −0.0179 |
| −0.08 | −0.0080 | −0.0173 | −0.0165 |
| −0.06 | −0.0098 | −0.0152 | −0.0151 |
| −0.04 | −0.0113 | −0.0138 | −0.0138 |
| −0.02 | −0.0122 | −0.0129 | −0.0129 |
| 0.00 | −0.0126 | −0.0126 | −0.0126 |
| 0.02 | −0.0122 | −0.0129 | −0.0129 |
| 0.04 | −0.0113 | −0.0138 | −0.0138 |
| 0.06 | −0.0098 | −0.0152 | −0.0151 |
| 0.08 | −0.0080 | −0.0173 | −0.0165 |
| 0.10 | −0.0061 | −0.0200 | −0.0179 |
| 0.12 | −0.0044 | −0.0234 | −0.0191 |
| 0.14 | −0.0029 | −0.0276 | −0.0199 |
| 0.16 | −0.0017 | −0.0325 | −0.0204 |
| 0.18 | −0.0010 | −0.0382 | −0.0206 |
| 0.20 | −0.0006 | −0.0446 | −0.0206 |
| 0.22 | −0.0004 | −0.0517 | −0.0202 |
| 0.24 | −0.0004 | −0.0592 | −0.0196 |

Its rise is its mean move away from the gap at ±0.04 Å⁻¹, and a parabola has m/mₑ = 3.81 eV Å² × k² over that rise. These masses are the fitted series' at this one point, and the next section's average over all the warm carriers. A rise that is smaller than the fit's miss of 2.0 meV gives only a rough one.

| Along | Rise (meV) | Mass (mₑ) |
| --- | --- | --- |
| [−1 0 0] | −1.30 | bends towards the gap |
| [1 −2 0] | 1.20 | 5.1 |
| (0.00, 0.00, 1.00) | 1.20 | 5.1 |

The band at the electrons' edge, in eV from that edge, through k = (0, 0, 0):

| Distance (Å⁻¹) | Along [1 −2 0] | Along [1 0 0] | Along (0.00, 0.00, 1.00) |
| --- | --- | --- | --- |
| −0.24 | 0.4327 | 0.4289 | 0.3333 |
| −0.22 | 0.3754 | 0.3723 | 0.2770 |
| −0.20 | 0.3185 | 0.3166 | 0.2290 |
| −0.18 | 0.2636 | 0.2628 | 0.1896 |
| −0.16 | 0.2120 | 0.2120 | 0.1549 |
| −0.14 | 0.1649 | 0.1651 | 0.1218 |
| −0.12 | 0.1230 | 0.1232 | 0.0904 |
| −0.10 | 0.0868 | 0.0870 | 0.0629 |
| −0.08 | 0.0566 | 0.0567 | 0.0404 |
| −0.06 | 0.0325 | 0.0325 | 0.0231 |
| −0.04 | 0.0148 | 0.0148 | 0.0105 |
| −0.02 | 0.0037 | 0.0037 | 0.0027 |
| 0.00 | 0.0000 | 0.0000 | 0.0000 |
| 0.02 | 0.0037 | 0.0037 | 0.0027 |
| 0.04 | 0.0148 | 0.0148 | 0.0105 |
| 0.06 | 0.0325 | 0.0325 | 0.0231 |
| 0.08 | 0.0566 | 0.0567 | 0.0404 |
| 0.10 | 0.0868 | 0.0870 | 0.0629 |
| 0.12 | 0.1230 | 0.1232 | 0.0904 |
| 0.14 | 0.1649 | 0.1651 | 0.1218 |
| 0.16 | 0.2120 | 0.2120 | 0.1549 |
| 0.18 | 0.2636 | 0.2628 | 0.1896 |
| 0.20 | 0.3185 | 0.3166 | 0.2290 |
| 0.22 | 0.3754 | 0.3723 | 0.2770 |
| 0.24 | 0.4327 | 0.4289 | 0.3333 |

Its rises and masses are found in the same way.

| Along | Rise (meV) | Mass (mₑ) |
| --- | --- | --- |
| [1 −2 0] | 14.80 | 0.41 |
| [1 0 0] | 14.80 | 0.41 |
| (0.00, 0.00, 1.00) | 10.50 | 0.58 |

### Effective masses

The mass that counts for conduction averages over every valley and band that the carriers occupy. With one time τ between collisions, σ = ne²τ/m, so the calculated σ/τ and n give the tensor 1/m without any knowledge of τ.

For holes at 300 K, BoltzTraP2 returned these densities and conductivities, with σ/τ in 10¹⁶ S/(m s):

| Fermi level into the band (eV) | Holes per cm³ | xx | xy | xz | yy | yz | zz |
| --- | --- | --- | --- | --- | --- | --- | --- |
| −0.310 | 1.11×10¹⁶ | 0.0030 | 0.0000 | 0.0000 | 0.0030 | 0.0000 | 0.0002 |
| −0.290 | 2.40×10¹⁶ | 0.0066 | 0.0000 | 0.0000 | 0.0066 | 0.0000 | 0.0005 |
| −0.270 | 5.20×10¹⁶ | 0.0143 | 0.0000 | 0.0000 | 0.0143 | 0.0000 | 0.0011 |
| −0.250 | 1.13×10¹⁷ | 0.0309 | 0.0000 | 0.0000 | 0.0309 | 0.0000 | 0.0025 |
| −0.230 | 2.44×10¹⁷ | 0.0670 | 0.0000 | 0.0000 | 0.0670 | 0.0000 | 0.0054 |
| −0.210 | 5.30×10¹⁷ | 0.1453 | 0.0000 | 0.0000 | 0.1453 | 0.0000 | 0.0117 |
| −0.190 | 1.15×10¹⁸ | 0.3148 | 0.0000 | 0.0000 | 0.3148 | 0.0000 | 0.0253 |
| −0.170 | 2.49×10¹⁸ | 0.6821 | 0.0000 | 0.0000 | 0.6821 | 0.0000 | 0.0548 |
| −0.150 | 5.39×10¹⁸ | 1.4772 | 0.0000 | 0.0000 | 1.4772 | 0.0000 | 0.1187 |
| −0.130 | 1.17×10¹⁹ | 3.1952 | 0.0000 | 0.0000 | 3.1952 | 0.0000 | 0.2568 |
| −0.110 | 2.52×10¹⁹ | 6.8942 | −0.0001 | 0.0000 | 6.8943 | 0.0000 | 0.5547 |
| −0.090 | 5.41×10¹⁹ | 14.7974 | −0.0001 | 0.0000 | 14.7975 | 0.0000 | 1.1931 |

Between those rows, the 1.0×10¹⁷ holes per cm³ of a net doping of 10¹⁷ have this σ/τ, in the same unit:

```
    0.027416     0.000000     0.000000
    0.000000     0.027416     0.000000
    0.000000     0.000000     0.002200
```

Dividing by ne²/mₑ = 0.2818, also in that unit, gives 1/m in 1/mₑ:

```
    0.09729     0.00000     0.00000
    0.00000     0.09729     0.00000
    0.00000     0.00000     0.00781
```

Its principal masses are 10 along [1 0 0], 10 along [−1 2 0] and over 30 along (0.00, 0.00, 1.00). The conductivity mass of grains side by side is their harmonic mean, 14.8 mₑ. The Fermi level lies 0.253 eV from the edge, inside the gap, where one parabolic band of free electrons would hold 1.40×10¹⁵ per cm³. The density-of-states mass is therefore (1.00×10¹⁷/1.40×10¹⁵)^(2/3) = 17.2 mₑ.

With four different tenths of the k-points left out of the fit, though never the two at the edges, the conductivity mass is 15.16, 14.77, 14.83 and 14.92. Its largest change, 0.33 mₑ, is taken as the error from the sampling.

For electrons at 300 K, BoltzTraP2 returned these densities and conductivities, with σ/τ in 10¹⁶ S/(m s):

| Fermi level into the band (eV) | Electrons per cm³ | xx | xy | xz | yy | yz | zz |
| --- | --- | --- | --- | --- | --- | --- | --- |
| −0.170 | 1.17×10¹⁶ | 0.0735 | 0.0000 | 0.0000 | 0.0735 | 0.0000 | 0.0527 |
| −0.150 | 2.53×10¹⁶ | 0.1593 | 0.0000 | 0.0000 | 0.1593 | 0.0000 | 0.1143 |
| −0.130 | 5.48×10¹⁶ | 0.3450 | 0.0001 | 0.0000 | 0.3449 | 0.0000 | 0.2474 |
| −0.110 | 1.18×10¹⁷ | 0.7457 | 0.0001 | 0.0000 | 0.7456 | 0.0000 | 0.5349 |
| −0.090 | 2.55×10¹⁷ | 1.6072 | 0.0003 | 0.0001 | 1.6069 | 0.0001 | 1.1529 |
| −0.070 | 5.47×10¹⁷ | 3.4412 | 0.0006 | 0.0002 | 3.4405 | 0.0001 | 2.4687 |
| −0.050 | 1.16×10¹⁸ | 7.2704 | 0.0012 | 0.0004 | 7.2690 | 0.0003 | 5.2168 |
| −0.030 | 2.39×10¹⁸ | 14.9695 | 0.0025 | 0.0009 | 14.9666 | 0.0005 | 10.7456 |
| −0.010 | 4.71×10¹⁸ | 29.4687 | 0.0044 | 0.0015 | 29.4637 | 0.0009 | 21.1685 |
| +0.010 | 8.72×10¹⁸ | 54.2641 | 0.0061 | 0.0019 | 54.2571 | 0.0011 | 39.0170 |
| +0.030 | 1.49×10¹⁹ | 92.0754 | 0.0046 | 0.0015 | 92.0702 | 0.0009 | 66.2549 |
| +0.050 | 2.35×10¹⁹ | 143.7980 | −0.0029 | 0.0014 | 143.8010 | 0.0008 | 103.4410 |
| +0.070 | 3.44×10¹⁹ | 208.7630 | −0.0132 | 0.0010 | 208.7790 | 0.0006 | 149.8130 |
| +0.090 | 4.76×10¹⁹ | 285.6630 | −0.0186 | −0.0056 | 285.6840 | −0.0032 | 203.9520 |
| +0.110 | 6.29×10¹⁹ | 373.1850 | −0.0223 | −0.0210 | 373.2100 | −0.0122 | 264.4380 |
| +0.130 | 8.02×10¹⁹ | 470.2050 | −0.0352 | −0.0376 | 470.2450 | −0.0217 | 330.3200 |

Between those rows, the 1.0×10¹⁷ electrons per cm³ of a net doping of 10¹⁷ have this σ/τ, in the same unit:

```
    0.6294     0.0001     0.0000
    0.0001     0.6293     0.0000
    0.0000     0.0000     0.4515
```

Dividing by ne²/mₑ = 0.2818, also in that unit, gives 1/m in 1/mₑ:

```
    2.234     0.000     0.000
    0.000     2.233     0.000
    0.000     0.000     1.602
```

Its principal masses are 0.45 along [−1 2 0], 0.45 along [1 0 0] and 0.62 along (0.00, 0.00, 1.00). The conductivity mass of grains side by side is their harmonic mean, 0.494 mₑ. The Fermi level lies 0.114 eV from the edge, inside the gap, where one parabolic band of free electrons would hold 2.99×10¹⁷ per cm³. The density-of-states mass is therefore (1.00×10¹⁷/2.99×10¹⁷)^(2/3) = 0.482 mₑ.

With four different tenths of the k-points left out of the fit, though never the two at the edges, the conductivity mass is 0.4927, 0.4942, 0.4898 and 0.4947. Its largest change, 0.0045 mₑ, is taken as the error from the sampling. BoltzTraP2's four fits and sums, for both carriers, took 22 s on 4 CPUs (Intel Xeon).

Hotter carriers reach further from the edge, where a band is no longer a parabola and other valleys begin:

| Carriers | T (K) | Lightest | Middle | Heaviest | Conductivity mass | Density-of-states mass |
| --- | --- | --- | --- | --- | --- | --- |
| holes | 300 | 10.3 | 10.3 | over 30 | 14.8 | 17.2 |
| holes | 600 | 15.9 | 15.9 | over 30 | 22.4 | 13.7 |
| holes | 900 | 22.4 | 22.4 | over 30 | over 30 | 12.0 |
| electrons | 300 | 0.448 | 0.448 | 0.624 | 0.494 | 0.482 |
| electrons | 600 | 0.473 | 0.473 | 0.665 | 0.523 | 0.498 |
| electrons | 900 | 0.506 | 0.506 | 0.720 | 0.562 | 0.518 |

### The undoped crystal

A band holds carriers as N = 2(m kT/2πħ²)^(3/2) levels at its edge would, with m the density-of-states mass above. Heat then excites nᵢ = √(N_c N_v) exp(−E_g/2kT) of each kind. The gap is 4.110 eV, as these bands have it, with no hybrid's correction, which may make nᵢ too high, and is kept at its value for atoms at rest.

| T (K) | N_c (per cm³) | N_v (per cm³) | E_g/2kT | nᵢ (per cm³) | Fermi level above the valence top (eV) |
| --- | --- | --- | --- | --- | --- |
| 300 | 8.39×10¹⁸ | 1.79×10²¹ | 79.49 | 3.67×10⁻¹⁵ | 2.124 |
| 600 | 2.50×10¹⁹ | 3.59×10²¹ | 39.75 | 1640 | 2.183 |
| 900 | 4.86×10¹⁹ | 5.44×10²¹ | 26.50 | 1.60×10⁹ | 2.238 |

### The Hall effect

With one kind of carrier alone, a Hall measurement gives n/r in place of the carriers' density n. With one time between collisions, the factor r is 1 for a single parabolic band, and departs from it where bands are warped or where light and heavy carriers conduct together. The sums were taken on a mesh of 75×75×49. For each carrier, S is the sum of v²(−∂f/∂E) along an axis, in 1/mₑ, and A is that of the slopes times the band's curvature in the plane of two axes, in 1/mₑ². For a field along axis 3, r₃ = A₁₂/(S₁S₂), and likewise for the others. None is given where the carriers would have to move along an axis with a mass over 3, since they would hop. A time that changes with energy would raise r. The fit and these sums took 30 s on 16 CPUs (Intel Xeon).

For electrons, axes 1, 2 and 3 lie along [−2 −1 0], (−0.95, −0.31, 0.00) and (0.00, 0.00, 1.00).

| T (K) | Per cm³ | S₁ | S₂ | S₃ | A₂₃ | A₁₃ | A₁₂ | r₁ | r₂ | r₃ |
| --- | --- | --- | --- | --- | --- | --- | --- | --- | --- | --- |
| 300 | 10¹⁷ | 2.234 | 2.234 | 1.603 | 3.586 | 3.586 | 4.999 | 1.00 | 1.00 | 1.00 |
| 300 | 10¹⁹ | 2.205 | 2.205 | 1.586 | 3.501 | 3.501 | 4.867 | 1.00 | 1.00 | 1.00 |
| 300 | 10²⁰ | 2.055 | 2.055 | 1.432 | 2.948 | 2.948 | 4.229 | 1.00 | 1.00 | 1.00 |
| 600 | 10¹⁷ | 2.115 | 2.115 | 1.505 | 3.199 | 3.199 | 4.493 | 1.01 | 1.01 | 1.00 |
| 600 | 10¹⁹ | 2.099 | 2.099 | 1.492 | 3.149 | 3.149 | 4.428 | 1.01 | 1.01 | 1.00 |
| 600 | 10²⁰ | 1.983 | 1.983 | 1.391 | 2.778 | 2.778 | 3.959 | 1.01 | 1.01 | 1.01 |
| 900 | 10¹⁷ | 1.975 | 1.975 | 1.389 | 2.813 | 2.813 | 3.984 | 1.03 | 1.03 | 1.02 |
| 900 | 10¹⁹ | 1.962 | 1.962 | 1.379 | 2.776 | 2.776 | 3.935 | 1.03 | 1.03 | 1.02 |
| 900 | 10²⁰ | 1.850 | 1.850 | 1.287 | 2.470 | 2.470 | 3.530 | 1.04 | 1.04 | 1.03 |

### Limits

A mass's error bar is its largest change when a tenth of the k-points is left out of the fit. That covers the sampling alone, and not the functional or the model. Two of the holes' bands meet within 0.1 eV of the edge. The series rounds such a crossing, which can move the mass by more than its error bar. The 4f electrons are held in the core, so their levels and moments, which may trap or scatter carriers, are left out. No Boltzmann mobility is given for holes. The holes' conductivity mass is over 3 electron masses, so they would go only about an atomic spacing between collisions, and band transport doesn't describe them. No Boltzmann mobility is given for electrons. It would need the static permittivity and the elastic constants of this cell from DFT. Whether the crystal can be doped is a question for its defects.

## Thermoelectric transport in ErAs3O9 (S3)

The bands are VASP's, in r²SCAN, with a Hubbard U where the polymorph has one.

The values are those of state S3, which stands for the polymorph. The bands, and any rates of scattering, are those of the calculation of the carriers.

### From the bands alone

The Seebeck coefficient S is the mean entropy that a carrier takes with it, over its charge. It depends on how the time between collisions changes with energy, and not on its size, so with few carriers, all of one kind, the bands nearly settle it. Rigid bands are filled to each doping. Two simple models show how much it hangs on the scattering: one time for all carriers, and a rate in proportion to the density of states, as sound waves give. σ/τ is the conductivity for each second of that one time. A mean S is tr(σS)/tr σ, in which each direction counts by its conductivity, so off-diagonal terms can put it outside the three entries shown. The second model's rate can turn the sign of S, which is that model's doing and no prediction. Where heat excites about as many carriers as the doping gives, electrons and holes cancel in S, which then hangs on the gap and on the ratio of their times.

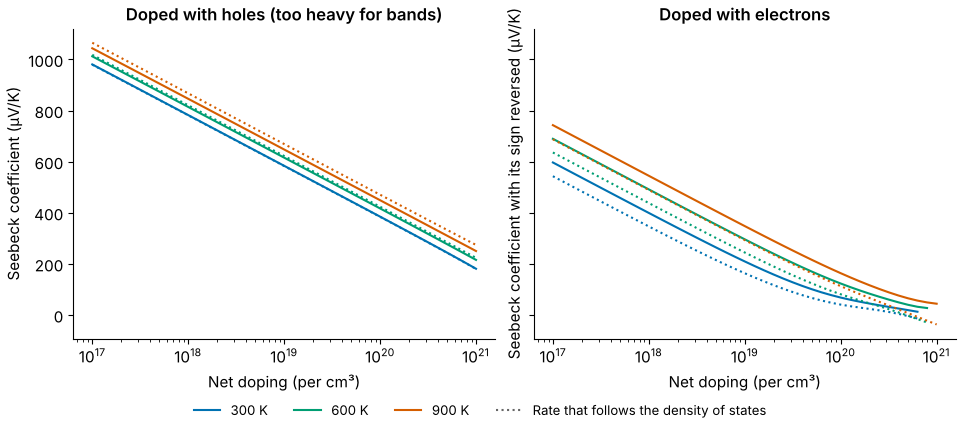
The Seebeck coefficient of ErAs3O9 (S3) from its bands alone, for grains side by side. Solid lines give every carrier the same time between collisions, and dotted ones a rate of scattering in proportion to the density of states. Where the carriers are too heavy for bands, the values are only formal.

With holes, which are too heavy for band transport, so that these are formal values, BoltzTraP2's sums give the following, with S in μV/K:

| T (K) | Net doping per cm³ | Fermi level into the band (eV) | S xx | S yy | S zz | Mean S | Mean S in the second model | σ/τ (S/(m s)) |
| --- | --- | --- | --- | --- | --- | --- | --- | --- |
| 300 | 10¹⁷ | −0.253 | +979 | +979 | +1020 | +981 | +980 | 1.90×10¹⁴ |
| 300 | 3×10¹⁷ | −0.225 | +885 | +885 | +926 | +886 | +885 | 5.70×10¹⁴ |
| 300 | 10¹⁸ | −0.194 | +781 | +781 | +822 | +782 | +782 | 1.90×10¹⁵ |
| 300 | 3×10¹⁸ | −0.165 | +686 | +686 | +727 | +688 | +687 | 5.70×10¹⁵ |
| 300 | 10¹⁹ | −0.134 | +582 | +582 | +623 | +584 | +583 | 1.90×10¹⁶ |
| 300 | 3×10¹⁹ | −0.105 | +488 | +488 | +529 | +489 | +488 | 5.70×10¹⁶ |
| 300 | 10²⁰ | −0.074 | +383 | +383 | +425 | +385 | +384 | 1.89×10¹⁷ |
| 300 | 3×10²⁰ | −0.044 | +288 | +288 | +330 | +289 | +288 | 5.63×10¹⁷ |
| 300 | 10²¹ | −0.007 | +179 | +179 | +224 | +181 | +180 | 1.81×10¹⁸ |
| 600 | 10¹⁷ | −0.542 | +1008 | +1008 | +1073 | +1012 | +1018 | 1.26×10¹⁴ |
| 600 | 3×10¹⁷ | −0.485 | +914 | +914 | +980 | +918 | +924 | 3.78×10¹⁴ |
| 600 | 10¹⁸ | −0.423 | +810 | +810 | +876 | +814 | +821 | 1.26×10¹⁵ |
| 600 | 3×10¹⁸ | −0.366 | +716 | +716 | +782 | +720 | +726 | 3.78×10¹⁵ |
| 600 | 10¹⁹ | −0.304 | +612 | +612 | +678 | +616 | +622 | 1.26×10¹⁶ |
| 600 | 3×10¹⁹ | −0.247 | +517 | +517 | +584 | +521 | +528 | 3.77×10¹⁶ |
| 600 | 10²⁰ | −0.184 | +413 | +413 | +480 | +417 | +424 | 1.25×10¹⁷ |
| 600 | 3×10²⁰ | −0.126 | +318 | +318 | +385 | +322 | +329 | 3.70×10¹⁷ |
| 600 | 10²¹ | −0.059 | +211 | +211 | +281 | +216 | +224 | 1.17×10¹⁸ |
| 900 | 10¹⁷ | −0.846 | +1039 | +1039 | +1099 | +1044 | +1066 | 9.11×10¹³ |
| 900 | 3×10¹⁷ | −0.761 | +945 | +945 | +1007 | +950 | +971 | 2.73×10¹⁴ |
| 900 | 10¹⁸ | −0.667 | +841 | +841 | +904 | +846 | +868 | 9.11×10¹⁴ |
| 900 | 3×10¹⁸ | −0.582 | +747 | +747 | +809 | +752 | +773 | 2.73×10¹⁵ |
| 900 | 10¹⁹ | −0.489 | +643 | +643 | +706 | +648 | +669 | 9.11×10¹⁵ |
| 900 | 3×10¹⁹ | −0.403 | +548 | +548 | +611 | +553 | +575 | 2.73×10¹⁶ |
| 900 | 10²⁰ | −0.309 | +444 | +444 | +507 | +449 | +471 | 9.05×10¹⁶ |
| 900 | 3×10²⁰ | −0.223 | +349 | +349 | +412 | +355 | +377 | 2.68×10¹⁷ |
| 900 | 10²¹ | −0.124 | +245 | +245 | +308 | +250 | +274 | 8.55×10¹⁷ |

With four different tenths of the k-points left out of the fit, the mean S at 300 K and 10¹⁹ holes per cm³ is +584.3, +584.5, +583.7 and +583.5.

With electrons, BoltzTraP2's sums give the following, with S in μV/K:

| T (K) | Net doping per cm³ | Fermi level into the band (eV) | S xx | S yy | S zz | Mean S | Mean S in the second model | σ/τ (S/(m s)) |
| --- | --- | --- | --- | --- | --- | --- | --- | --- |
| 300 | 10¹⁷ | −0.114 | −597 | −597 | −597 | −597 | −543 | 5.70×10¹⁵ |
| 300 | 3×10¹⁷ | −0.086 | −502 | −502 | −503 | −502 | −449 | 1.71×10¹⁶ |
| 300 | 10¹⁸ | −0.054 | −399 | −399 | −400 | −399 | −347 | 5.69×10¹⁶ |
| 300 | 3×10¹⁸ | −0.023 | −307 | −307 | −307 | −307 | −256 | 1.70×10¹⁷ |
| 300 | 10¹⁹ | +0.015 | −210 | −210 | −209 | −210 | −164 | 5.63×10¹⁷ |
| 300 | 3×10¹⁹ | +0.062 | −132 | −132 | −130 | −131 | −93 | 1.65×10¹⁸ |
| 300 | 10²⁰ | +0.151 | −69 | −69 | −67 | −68 | −41 | 5.21×10¹⁸ |
| 300 | 3×10²⁰ | +0.301 | −33 | −33 | −35 | −33 | −14 | 1.40×10¹⁹ |
| 600 | 10¹⁷ | −0.285 | −690 | −690 | −688 | −690 | −636 | 5.39×10¹⁵ |
| 600 | 3×10¹⁷ | −0.228 | −595 | −595 | −594 | −595 | −542 | 1.62×10¹⁶ |
| 600 | 10¹⁸ | −0.166 | −492 | −492 | −490 | −492 | −438 | 5.38×10¹⁶ |
| 600 | 3×10¹⁸ | −0.108 | −398 | −398 | −396 | −398 | −345 | 1.61×10¹⁷ |
| 600 | 10¹⁹ | −0.040 | −297 | −297 | −295 | −296 | −245 | 5.34×10¹⁷ |
| 600 | 3×10¹⁹ | +0.030 | −209 | −209 | −207 | −208 | −160 | 1.58×10¹⁸ |
| 600 | 10²⁰ | +0.134 | −124 | −124 | −123 | −123 | −81 | 5.03×10¹⁸ |
| 600 | 3×10²⁰ | +0.290 | −64 | −64 | −60 | −63 | −26 | 1.34×10¹⁹ |
| 900 | 10¹⁷ | −0.480 | −744 | −744 | −740 | −743 | −688 | 5.01×10¹⁵ |
| 900 | 3×10¹⁷ | −0.394 | −649 | −649 | −646 | −648 | −593 | 1.50×10¹⁶ |
| 900 | 10¹⁸ | −0.301 | −546 | −546 | −542 | −545 | −489 | 5.01×10¹⁶ |
| 900 | 3×10¹⁸ | −0.214 | −452 | −452 | −448 | −451 | −395 | 1.50×10¹⁷ |
| 900 | 10¹⁹ | −0.117 | −349 | −349 | −345 | −348 | −293 | 4.98×10¹⁷ |
| 900 | 3×10¹⁹ | −0.022 | −258 | −258 | −254 | −257 | −203 | 1.47×10¹⁸ |
| 900 | 10²⁰ | +0.104 | −165 | −165 | −160 | −164 | −113 | 4.68×10¹⁸ |
| 900 | 3×10²⁰ | +0.265 | −95 | −95 | −83 | −92 | −41 | 1.21×10¹⁹ |
| 900 | 10²¹ | +0.492 | −50 | −50 | −22 | −44 | +37 | 2.39×10¹⁹ |

With four different tenths of the k-points left out of the fit, the mean S at 300 K and 10¹⁹ electrons per cm³ is −209.2, −209.6, −208.9 and −209.7.

### Limits

The error bar on a Seebeck coefficient from the bands alone is its largest change when a tenth of the k-points is left out of the fit. That covers the sampling alone, and not the functional or the model. Two of the holes' bands meet within 0.1 eV of the edge. The series rounds such a crossing, which can move the mass by more than its error bar. The 4f electrons are held in the core, so their levels and moments, which may trap or scatter carriers, are left out. No power factor is given for holes. The holes' conductivity mass is over 3 electron masses, so they would go only about an atomic spacing between collisions, and band transport doesn't describe them. No power factor is given for electrons. It would need the static permittivity and the elastic constants of this cell from DFT. The holes are so heavy that they may hop, and the Seebeck coefficient of a band then doesn't apply. The bands are taken as rigid, and as they are at 0 K. Whether the crystal can be doped so far, or survives these temperatures, isn't decided here.
